# Simulated properties of BaTi4Ge8, polymorph S4

BaTi4Ge8 is treated as an alloy, with no charges. A structure search gave the polymorphs and their orderings their names. “The learned potential” is the interatomic potential of that search. PET-MAD and PET-OMat are open learned potentials, and are named wherever they're used. These logs supplement a report on the compound, whose other calculations supply the inputs that aren't derived here.

S4, an ordered state, as relaxed in r²SCAN+rVV10 with no U, in fractional coordinates:
Amm2; a 11.016, b 3.698, c 35.369, α 90.0, β 90.0, γ 90.0
Ba 4c 0.825 0.000 0.757
Ba 2b 0.500 0.000 0.778
Ti 4c 0.832 0.500 0.640
Ti 4c 0.834 0.500 0.943
Ti 4c 0.668 0.000 0.882
Ti 4c 0.667 0.000 0.522
Ti 2b 0.500 0.500 0.637
Ti 2b 0.500 0.500 0.941
Ti 2a 0.000 0.000 0.883
Ti 2a 0.000 0.000 0.524
Ge 4c 0.664 0.000 0.661
Ge 4c 0.667 0.000 0.954
Ge 4c 0.679 0.500 0.824
Ge 4c 0.622 0.500 0.706
Ge 4c 0.837 0.500 0.871
Ge 4c 0.833 0.500 0.505
Ge 4c 0.667 0.500 0.582
Ge 4c 0.833 0.000 0.581
Ge 2b 0.500 0.500 0.867
Ge 2b 0.500 0.500 0.504
Ge 2b 0.500 0.000 0.580
Ge 2a 0.000 0.000 0.659
Ge 2a 0.000 0.000 0.955
Ge 2a 0.000 0.500 0.822
Ge 2a 0.000 0.500 0.704
Ge 2a 0.000 0.500 0.582
Ba has 8 or 10 neighbours at 3.15–3.86 Å (uncounted ones from 3.42); Ti has 11 to 14 neighbours at 2.55–4.10 Å (uncounted ones from 3.30); Ge has 6 to 9 neighbours at 2.41–3.83 Å (uncounted ones from 3.26).

A calculation below may use another cell or other axes, or relax the structure again.

## Charges and bonding of BaTi4Ge8 in polymorph S4

It is one ordered structure, in space group Amm2.

Bader's analysis divides space at the surfaces across which the electron density has no gradient, so that each nucleus has a basin. The basins were found in the density of all electrons, rebuilt from the projector-augmented waves, with the weights of Yu and Trinkle in critic2. The smooth valence density was then added up in them, since a grid can't resolve the cusps at the nuclei.

The cell has 39 atoms, and these vectors in Å, which fix the axes x, y and z and all fractional coordinates: a₁ = (0.0000, -3.6983, 0.0000); a₂ = (11.0162, 0.0000, 0.0000); a₃ = (0.0000, 1.8492, 17.6846). The density is that of r²SCAN+rVV10 in VASP at 600 eV, on a 9×3×2 mesh of k-points, and is tabulated on a grid of 54×160×256 points.

```
       N       E                     dE             d eps       ncg     rms          rms(c)
DAV:   1    -0.610803991263E+03   -0.61080E+03   -0.24465E+01 18856   0.368E+01    0.219E+01
DAV:   2    -0.700997073007E+03   -0.90193E+02   -0.28297E+02 19504   0.137E+02    0.523E+01
DAV:   3    -0.615109850410E+03    0.85887E+02   -0.10124E+02 20072   0.648E+01    0.224E+01
DAV:   4    -0.607319361687E+03    0.77905E+01   -0.31244E+01 21200   0.357E+01    0.131E+01
DAV:   5    -0.605245851934E+03    0.20735E+01   -0.82849E+00 20032   0.147E+01    0.102E+01
DAV:   6    -0.603427658357E+03    0.18182E+01   -0.34923E+00 18488   0.890E+00    0.754E+00
DAV:   7    -0.602459113156E+03    0.96855E+00   -0.34419E+00 19864   0.764E+00    0.410E+00
DAV:   8    -0.602420391526E+03    0.38722E-01   -0.29902E+00 19864   0.814E+00    0.159E+00
DAV:   9    -0.602521626526E+03   -0.10123E+00   -0.97204E-01 21440   0.475E+00    0.143E+00
DAV:  10    -0.602537088329E+03   -0.15462E-01   -0.18520E-01 17992   0.263E+00    0.105E+00
DAV:  11    -0.602579945721E+03   -0.42857E-01   -0.15628E-01 19872   0.315E+00    0.131E+00
DAV:  12    -0.602579090619E+03    0.85510E-03   -0.80160E-02 20624   0.273E+00    0.132E+00
DAV:  13    -0.602547784014E+03    0.31307E-01   -0.75444E-02 21664   0.150E+00    0.343E-01
DAV:  14    -0.602550872819E+03   -0.30888E-02   -0.26235E-02 20016   0.942E-01    0.269E-01
DAV:  15    -0.602551150819E+03   -0.27800E-03   -0.11924E-02 21576   0.571E-01    0.127E-01
DAV:  16    -0.602551689661E+03   -0.53884E-03   -0.59802E-03 20960   0.383E-01    0.957E-02
DAV:  17    -0.602551730827E+03   -0.41166E-04   -0.15388E-03 19328   0.246E-01    0.405E-02
DAV:  18    -0.602551790329E+03   -0.59502E-04   -0.57690E-04 17256   0.166E-01    0.462E-02
DAV:  19    -0.602551775295E+03    0.15033E-04   -0.22408E-04 15080   0.964E-02    0.232E-02
DAV:  20    -0.602551786633E+03   -0.11338E-04   -0.84491E-05 10592   0.625E-02
   1 F= -.60255179E+03 E0= -.60251847E+03  d E =-.666365E-01
```

This is critic2's table, with the atoms in order of atomic number. Volumes are in bohr³, each of 0.14818 Å³. The last column has the valence electrons in each basin, and the columns cp, ncp and mult, which label the sites, aren't used. Nor are Pop and Lap, the sums of the whole density and its Laplacian, which the cusps spoil.

```
* Integrated atomic properties
# Integrable properties 1 to 4
# Id   cp   ncp   Name  Z   mult     Volume            Pop             Lap          electrons
  1    1    1      Ti   22  --   7.71788832E+01  1.98876295E+01 -5.09685380E-02  1.07128400E+01
  2    2    2      Ti   22  --   7.73338102E+01  2.08696347E+01 -1.38709341E+00  1.07586422E+01
  3    3    3      Ti   22  --   7.84102117E+01  1.99371324E+01  5.24355331E-03  1.07404862E+01
  4    4    4      Ti   22  --   7.38588259E+01  1.99673997E+01  2.71219143E-02  1.07262747E+01
  5    5    5      Ti   22  --   7.18145573E+01  2.07448521E+01  6.72897282E-01  1.07218834E+01
  6    6    6      Ti   22  --   7.88091209E+01  2.50275964E+01  3.94130114E+00  1.07611364E+01
  7    7    3      Ti   22  --   7.84102117E+01  1.99371324E+01  5.24355331E-03  1.07404862E+01
  8    8    4      Ti   22  --   7.38588259E+01  1.99673997E+01  2.71219143E-02  1.07262747E+01
  9    9    1      Ti   22  --   7.71788832E+01  1.98876295E+01 -5.09685380E-02  1.07128400E+01
  10   10   2      Ti   22  --   7.73338102E+01  2.08696347E+01 -1.38709341E+00  1.07586422E+01
  11   11   7      Ti   22  --   7.79703324E+01  2.16172579E+01  9.88700203E-02  1.07419150E+01
  12   12   8      Ti   22  --   7.38729415E+01  2.20673541E+01 -1.77570655E-01  1.07257309E+01
  13   13   9      Ge   32  --   1.44169522E+02  3.12968472E+01  1.77295903E-02  1.47113617E+01
  14   14   10     Ge   32  --   1.43964940E+02  3.16062167E+01  5.65939430E-02  1.51860751E+01
  15   15   11     Ge   32  --   1.61802145E+02  3.13624934E+01  5.39625109E-01  1.48036083E+01
  16   16   12     Ge   32  --   1.60799717E+02  3.11324398E+01 -4.08661227E-01  1.45722969E+01
  17   17   13     Ge   32  --   1.46636215E+02  4.23303595E+01  1.24492766E+00  1.50770725E+01
  18   18   14     Ge   32  --   1.32457130E+02  3.13748438E+01 -1.81855673E-01  1.48625781E+01
  19   19   15     Ge   32  --   1.21502899E+02  3.12141530E+01  7.08408763E-03  1.44876612E+01
  20   20   16     Ge   32  --   1.21290722E+02  3.10636383E+01  6.84705956E-01  1.44892288E+01
  21   21   9      Ge   32  --   1.44169522E+02  3.12968472E+01  1.77295901E-02  1.47113617E+01
  22   22   10     Ge   32  --   1.43964940E+02  3.16062167E+01  5.65939430E-02  1.51860751E+01
  23   23   11     Ge   32  --   1.61802145E+02  3.13624934E+01  5.39625109E-01  1.48036083E+01
  24   24   12     Ge   32  --   1.60799717E+02  3.11324398E+01 -4.08661227E-01  1.45722969E+01
  25   25   17     Ge   32  --   1.49694315E+02  4.05571043E+01 -3.10049774E+00  1.51145465E+01
  26   26   18     Ge   32  --   1.32988823E+02  3.55364420E+01 -1.52973294E+00  1.48449593E+01
  27   27   15     Ge   32  --   1.21502899E+02  3.12141530E+01  7.08408764E-03  1.44876612E+01
  28   28   19     Ge   32  --   1.20784614E+02  3.36594268E+01 -7.27738209E-01  1.44957726E+01
  29   29   20     Ge   32  --   1.36760433E+02  3.12992743E+01 -2.59440320E-01  1.46570456E+01
  30   30   21     Ge   32  --   1.42556857E+02  3.27666846E+01 -4.64078272E-02  1.51769858E+01
  31   31   22     Ge   32  --   1.79800496E+02  3.15977360E+01  3.70843571E-01  1.46630030E+01
  32   32   23     Ge   32  --   1.74770729E+02  3.52515472E+01  1.57303528E-02  1.48661971E+01
  33   33   13     Ge   32  --   1.46636215E+02  4.23303595E+01  1.24492766E+00  1.50770725E+01
  34   34   14     Ge   32  --   1.32457130E+02  3.13748438E+01 -1.81855673E-01  1.48625781E+01
  35   35   24     Ge   32  --   1.21235376E+02  3.15460151E+01  2.79334410E-02  1.44861405E+01
  36   36   16     Ge   32  --   1.21290722E+02  3.10636383E+01  6.84705956E-01  1.44892288E+01
  37   37   25     Ba   56  --   1.78000034E+02  5.53302065E+01 -8.05436386E-01  8.80360558E+00
  38   38   26     Ba   56  --   1.66294594E+02  5.38287084E+01  1.21577873E+00  8.88122725E+00
  39   39   25     Ba   56  --   1.78000034E+02  5.53302065E+01 -8.05436386E-01  8.80360558E+00
------------------------------------------------------------------------------------------------
  Sum                            4.86216330E+03  1.21024599E+03 -1.90866212E-11  5.10000006E+02
```

critic2 took 8.3 s, reading the grids included, with 16 threads (AMD EPYC).

The basins hold 510.000 of the cell's 510 valence electrons, and fill 720.50 of its 720.50 Å³. An atom's charge is the valence count that the calculation gives it, less the electrons N in its basin. Its radius is that of a sphere of the basin's volume.

| Site | Atoms | Fractional position | Valence | N | Charge (e) | Volume (Å³) | Radius (Å) |
| --- | --- | --- | --- | --- | --- | --- | --- |
| Ba1 | 2 | 0.243 0.825 0.486 | 10 | 8.804 | +1.196 | 26.38 | 1.85 |
| Ba2 | 1 | 0.222 0.500 0.443 | 10 | 8.881 | +1.119 | 24.64 | 1.81 |
| Ti1 | 2 | 0.860 0.832 0.720 | 12 | 10.713 | +1.287 | 11.44 | 1.40 |
| Ti2 | 2 | 0.557 0.834 0.113 | 12 | 10.759 | +1.241 | 11.46 | 1.40 |
| Ti3 | 2 | 0.118 0.668 0.237 | 12 | 10.741 | +1.259 | 11.62 | 1.41 |
| Ti4 | 2 | 0.477 0.667 0.955 | 12 | 10.726 | +1.274 | 10.94 | 1.38 |
| Ti5 | 1 | 0.863 0.500 0.726 | 12 | 10.722 | +1.278 | 10.64 | 1.36 |
| Ti6 | 1 | 0.559 0.500 0.117 | 12 | 10.761 | +1.239 | 11.68 | 1.41 |
| Ti7 | 1 | 0.117 0.000 0.235 | 12 | 10.742 | +1.258 | 11.55 | 1.40 |
| Ti8 | 1 | 0.476 0.000 0.953 | 12 | 10.726 | +1.274 | 10.95 | 1.38 |
| Ge1 | 2 | 0.339 0.664 0.678 | 14 | 14.711 | -0.711 | 21.36 | 1.72 |
| Ge2 | 2 | 0.046 0.667 0.092 | 14 | 15.186 | -1.186 | 21.33 | 1.72 |
| Ge3 | 2 | 0.676 0.679 0.352 | 14 | 14.804 | -0.804 | 23.98 | 1.79 |
| Ge4 | 2 | 0.794 0.622 0.587 | 14 | 14.572 | -0.572 | 23.83 | 1.79 |
| Ge5 | 2 | 0.629 0.837 0.258 | 14 | 15.077 | -1.077 | 21.73 | 1.73 |
| Ge6 | 2 | 0.995 0.833 0.990 | 14 | 14.863 | -0.863 | 19.63 | 1.67 |
| Ge7 | 2 | 0.918 0.667 0.837 | 14 | 14.488 | -0.488 | 18.00 | 1.63 |
| Ge8 | 2 | 0.419 0.833 0.837 | 14 | 14.489 | -0.489 | 17.97 | 1.62 |
| Ge9 | 1 | 0.633 0.500 0.265 | 14 | 15.114 | -1.114 | 22.18 | 1.74 |
| Ge10 | 1 | 0.996 0.500 0.991 | 14 | 14.845 | -0.845 | 19.71 | 1.68 |
| Ge11 | 1 | 0.420 0.500 0.840 | 14 | 14.496 | -0.496 | 17.90 | 1.62 |
| Ge12 | 1 | 0.341 0.000 0.682 | 14 | 14.657 | -0.657 | 20.27 | 1.69 |
| Ge13 | 1 | 0.045 0.000 0.090 | 14 | 15.177 | -1.177 | 21.12 | 1.71 |
| Ge14 | 1 | 0.678 0.000 0.357 | 14 | 14.663 | -0.663 | 26.64 | 1.85 |
| Ge15 | 1 | 0.796 0.000 0.593 | 14 | 14.866 | -0.866 | 25.90 | 1.84 |
| Ge16 | 1 | 0.918 0.000 0.835 | 14 | 14.486 | -0.486 | 17.97 | 1.62 |

For an error bar the charges were found again in r²SCAN with lighter settings: 500 eV, a 6×2×2 mesh, a grid of 48×144×216 points and no rVV10.

```
* Integrated atomic properties
# Integrable properties 1 to 4
# Id   cp   ncp   Name  Z   mult     Volume            Pop             Lap          electrons
  1    1    1      Ti   22  --   7.71948534E+01  1.97743745E+01 -5.29384003E-01  1.07107784E+01
  2    2    2      Ti   22  --   7.74785427E+01  1.98635612E+01 -3.52789355E-01  1.07595219E+01
  3    3    3      Ti   22  --   7.84604800E+01  2.07869185E+01  5.43710631E-01  1.07376462E+01
  4    4    4      Ti   22  --   7.38067396E+01  2.18268012E+01 -2.42260369E-01  1.07241978E+01
  5    5    5      Ti   22  --   7.14925049E+01  2.02620443E+01 -1.01960026E-01  1.07110918E+01
  6    6    6      Ti   22  --   7.89785149E+01  2.05053511E+01  5.17112147E-01  1.07627074E+01
  7    7    3      Ti   22  --   7.84604800E+01  2.07869185E+01  5.43710631E-01  1.07376462E+01
  8    8    4      Ti   22  --   7.38067396E+01  2.18268012E+01 -2.42260369E-01  1.07241978E+01
  9    9    1      Ti   22  --   7.71948534E+01  1.97743745E+01 -5.29384003E-01  1.07107784E+01
  10   10   2      Ti   22  --   7.74785427E+01  1.98635612E+01 -3.52789355E-01  1.07595219E+01
  11   11   7      Ti   22  --   7.80746641E+01  2.00590240E+01 -1.75007592E-02  1.07390756E+01
  12   12   8      Ti   22  --   7.38001671E+01  2.30584359E+01 -4.80790356E-01  1.07237561E+01
  13   13   9      Ge   32  --   1.44529593E+02  3.11604580E+01  2.35369213E-01  1.47175069E+01
  14   14   10     Ge   32  --   1.43892873E+02  3.55663171E+01 -8.15564890E-01  1.51869931E+01
  15   15   11     Ge   32  --   1.61555990E+02  3.15795015E+01 -3.51738473E-01  1.48039573E+01
  16   16   12     Ge   32  --   1.60619784E+02  3.14892584E+01  2.78576693E-01  1.45716106E+01
  17   17   13     Ge   32  --   1.47013956E+02  3.17301152E+01 -4.16794868E-02  1.50823914E+01
  18   18   14     Ge   32  --   1.32372668E+02  3.65606299E+01  8.45394504E-02  1.48591596E+01
  19   19   15     Ge   32  --   1.21460090E+02  3.41248744E+01  3.62392981E-01  1.44850246E+01
  20   20   16     Ge   32  --   1.21420722E+02  4.09144318E+01  1.16088654E+00  1.44970812E+01
  21   21   9      Ge   32  --   1.44529593E+02  3.11604580E+01  2.35369213E-01  1.47175069E+01
  22   22   10     Ge   32  --   1.43892873E+02  3.55663171E+01 -8.15564890E-01  1.51869931E+01
  23   23   11     Ge   32  --   1.61555990E+02  3.15795015E+01 -3.51738474E-01  1.48039573E+01
  24   24   12     Ge   32  --   1.60619784E+02  3.14892584E+01  2.78576693E-01  1.45716106E+01
  25   25   17     Ge   32  --   1.49939553E+02  3.21195816E+01 -7.38269048E-01  1.51197203E+01
  26   26   18     Ge   32  --   1.32918522E+02  3.57118715E+01 -6.14194769E-01  1.48421392E+01
  27   27   15     Ge   32  --   1.21460090E+02  3.41248744E+01  3.62392981E-01  1.44850246E+01
  28   28   19     Ge   32  --   1.21039172E+02  3.14027286E+01  5.49191062E-01  1.45090909E+01
  29   29   20     Ge   32  --   1.37029523E+02  3.14723454E+01  2.48894265E-01  1.46606869E+01
  30   30   21     Ge   32  --   1.42522828E+02  3.20234805E+01  4.75679682E-01  1.51785245E+01
  31   31   22     Ge   32  --   1.79391951E+02  3.19202499E+01 -6.01209983E-01  1.46630576E+01
  32   32   23     Ge   32  --   1.74616002E+02  3.95026623E+01 -2.23830414E-02  1.48659177E+01
  33   33   13     Ge   32  --   1.47013956E+02  3.17301152E+01 -4.16794868E-02  1.50823914E+01
  34   34   14     Ge   32  --   1.32372668E+02  3.65606299E+01  8.45394508E-02  1.48591596E+01
  35   35   24     Ge   32  --   1.21252816E+02  3.21866709E+01 -3.30250570E-01  1.44868769E+01
  36   36   16     Ge   32  --   1.21420722E+02  4.09144318E+01  1.16088654E+00  1.44970812E+01
  37   37   25     Ba   56  --   1.77761724E+02  5.39594652E+01 -2.01527640E-01  8.79558011E+00
  38   38   26     Ba   56  --   1.65971052E+02  5.40268247E+01  8.54618813E-01  8.87445754E+00
  39   39   25     Ba   56  --   1.77761724E+02  5.39594652E+01 -2.01527640E-01  8.79558011E+00
------------------------------------------------------------------------------------------------
  Sum                            4.86216330E+03  1.22292468E+03  1.05283282E-11  5.10000001E+02
```

critic2 took 3.8 s, reading the grids included, with 16 threads (AMD EPYC).

The error bar is the size of the change in each element's mean. It covers the settings, but neither the functional nor the choice of how to divide space.

| Element | First run (e) | Lighter settings (e) | ± |
| --- | --- | --- | --- |
| Ba | +1.171 | +1.178 | 0.008 |
| Ti | +1.264 | +1.267 | 0.002 |
| Ge | -0.779 | -0.781 | 0.002 |

Hirshfeld's rule divides space otherwise. It shares the density at each point among the atoms in proportion to their free, neutral densities, and usually gives smaller charges. Here it was applied to the smooth valence density of the first run.

```
* Integrated atomic properties
# Integrable properties 1 to 4
# Id   cp   ncp   Name  Z   mult     Volume            Pop             Lap          electrons
  1    1    1      Ti   22  --   1.20704263E+02  2.11255864E+01  1.07614653E+00  1.19935997E+01
  2    2    2      Ti   22  --   1.15591448E+02  2.20495991E+01  8.76531960E-01  1.19768394E+01
  3    3    3      Ti   22  --   1.20458362E+02  2.11198019E+01  9.26244812E-01  1.19618295E+01
  4    4    4      Ti   22  --   1.11970739E+02  2.12083402E+01  1.07400405E+00  1.20112296E+01
  5    5    5      Ti   22  --   1.12275094E+02  2.20167974E+01  1.12271953E+00  1.20424480E+01
  6    6    6      Ti   22  --   1.17377551E+02  2.62000522E+01  8.00857355E-01  1.19702277E+01
  7    7    3      Ti   22  --   1.20458362E+02  2.11198019E+01  9.26244812E-01  1.19618295E+01
  8    8    4      Ti   22  --   1.11970739E+02  2.12083402E+01  1.07400405E+00  1.20112296E+01
  9    9    1      Ti   22  --   1.20704263E+02  2.11255864E+01  1.07614653E+00  1.19935997E+01
  10   10   2      Ti   22  --   1.15591448E+02  2.20495991E+01  8.76531960E-01  1.19768394E+01
  11   11   7      Ti   22  --   1.20988921E+02  2.28064145E+01  9.38334749E-01  1.19711319E+01
  12   12   8      Ti   22  --   1.11999397E+02  2.33086466E+01  1.03315680E+00  1.20109738E+01
  13   13   9      Ge   32  --   1.19039224E+02  3.06203024E+01 -6.22305918E-01  1.40131568E+01
  14   14   10     Ge   32  --   1.06711069E+02  3.04823179E+01 -7.86196616E-01  1.40267599E+01
  15   15   11     Ge   32  --   1.29781526E+02  3.06573983E+01 -8.32593879E-01  1.40715011E+01
  16   16   12     Ge   32  --   1.33383702E+02  3.05965449E+01 -7.14707426E-01  1.40176563E+01
  17   17   13     Ge   32  --   1.12131830E+02  4.13310397E+01 -8.60768196E-01  1.40455514E+01
  18   18   14     Ge   32  --   1.06987355E+02  3.05477335E+01 -6.71671928E-01  1.40066430E+01
  19   19   15     Ge   32  --   1.06799763E+02  3.07232196E+01 -4.35404051E-01  1.39780789E+01
  20   20   16     Ge   32  --   1.07061486E+02  3.05770443E+01 -4.36726319E-01  1.39844815E+01
  21   21   9      Ge   32  --   1.19039224E+02  3.06203024E+01 -6.22305918E-01  1.40131568E+01
  22   22   10     Ge   32  --   1.06711069E+02  3.04823179E+01 -7.86196616E-01  1.40267599E+01
  23   23   11     Ge   32  --   1.29781526E+02  3.06573983E+01 -8.32593879E-01  1.40715011E+01
  24   24   12     Ge   32  --   1.33383702E+02  3.05965449E+01 -7.14707426E-01  1.40176563E+01
  25   25   17     Ge   32  --   1.12369366E+02  3.95034636E+01 -9.20384034E-01  1.40279872E+01
  26   26   18     Ge   32  --   1.07493058E+02  3.47223748E+01 -7.01332059E-01  1.40029043E+01
  27   27   15     Ge   32  --   1.06799763E+02  3.07232196E+01 -4.35404051E-01  1.39780789E+01
  28   28   19     Ge   32  --   1.06563995E+02  3.31684117E+01 -4.60199660E-01  1.39855414E+01
  29   29   20     Ge   32  --   1.15876406E+02  3.06730146E+01 -5.99782181E-01  1.40078113E+01
  30   30   21     Ge   32  --   1.05983471E+02  3.16512077E+01 -8.07820500E-01  1.40258268E+01
  31   31   22     Ge   32  --   1.42722851E+02  3.09721464E+01 -7.51678214E-01  1.40186898E+01
  32   32   23     Ge   32  --   1.35604048E+02  3.45099738E+01 -8.91385270E-01  1.41008496E+01
  33   33   13     Ge   32  --   1.12131830E+02  4.13310397E+01 -8.60768196E-01  1.40455514E+01
  34   34   14     Ge   32  --   1.06987355E+02  3.05477335E+01 -6.71671928E-01  1.40066430E+01
  35   35   24     Ge   32  --   1.06758590E+02  3.10577669E+01 -4.38833018E-01  1.39796406E+01
  36   36   16     Ge   32  --   1.07061486E+02  3.05770443E+01 -4.36726319E-01  1.39844815E+01
  37   37   25     Ba   56  --   2.35181847E+02  5.63675389E+01  1.47765652E+00  9.87262560E+00
  38   38   26     Ba   56  --   2.14545326E+02  5.48427844E+01  1.53592742E+00  9.93606825E+00
  39   39   25     Ba   56  --   2.35181847E+02  5.63675389E+01  1.47765652E+00  9.87262560E+00
------------------------------------------------------------------------------------------------
  Sum                            4.86216330E+03  1.21024599E+03 -1.47662105E-10  5.10000006E+02
```

critic2 took 25.6 s, reading the grids included, with 16 threads (AMD EPYC).

| Element | Valence | Mean N | Hirshfeld charge (e) | Bader charge (e) |
| --- | --- | --- | --- | --- |
| Ba | 10 | 9.894 | +0.106 | +1.171 |
| Ti | 12 | 11.990 | +0.010 | +1.264 |
| Ge | 14 | 14.018 | -0.018 | -0.779 |

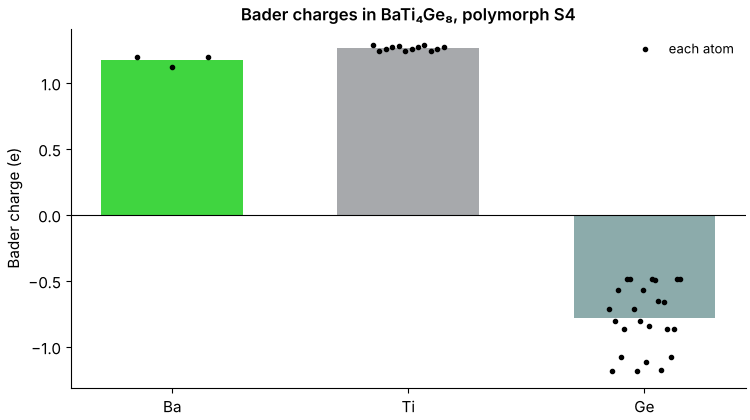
The Bader charge of each atom (dots) and each element's mean (bars).

Neighbours are pairs with no third atom in the sphere that they span, and within 1.2 times either atom's nearest distance, with each distance scaled by the two covalent radii. A contact with under a fifth of the density of the densest one between the same elements is left out, as is one whose line dips twice. Along each pair's straight line the density of all electrons was interpolated, and its least value found. That lies close to the bond critical point of an unbent bond. It is low where closed shells touch, and higher where electrons are shared. Its place divides the distance into two radii.

| Pair | Distance (Å) | In the cell | Least density (e/Å³) | First radius (Å) | Second radius (Å) |
| --- | --- | --- | --- | --- | --- |
| Ge3–Ge5 | 2.406 | 2 | 0.486 | 1.20 | 1.20 |
| Ge12–Ge15 | 2.433 | 2 | 0.460 | 1.22 | 1.22 |
| Ge1–Ge4 | 2.488 | 4 | 0.431 | 1.24 | 1.24 |
| Ge14–Ge5 | 2.498 | 2 | 0.424 | 1.22 | 1.27 |
| Ge3–Ge9 | 2.501 | 2 | 0.421 | 1.23 | 1.28 |
| Ge13–Ge6 | 2.548 | 2 | 0.380 | 1.27 | 1.27 |
| Ge10–Ge2 | 2.552 | 2 | 0.377 | 1.28 | 1.28 |
| Ge2–Ge6 | 2.571 | 2 | 0.367 | 1.29 | 1.29 |
| Ge7–Ge8 | 2.598 | 4 | 0.362 | 1.30 | 1.30 |
| Ge11–Ge7 | 2.609 | 4 | 0.357 | 1.30 | 1.30 |
| Ge16–Ge8 | 2.611 | 4 | 0.354 | 1.31 | 1.31 |
| Ge4–Ge4 | 2.680 | 1 | 0.333 | 1.34 | 1.34 |
| Ti7–Ge13 | 2.555 | 1 | 0.312 | 1.20 | 1.35 |
| Ti3–Ge2 | 2.560 | 2 | 0.306 | 1.20 | 1.36 |
| Ti2–Ge5 | 2.567 | 2 | 0.308 | 1.18 | 1.39 |
| Ti7–Ge5 | 2.612 | 4 | 0.305 | 1.23 | 1.38 |
| Ti6–Ge9 | 2.615 | 1 | 0.285 | 1.20 | 1.41 |
| Ti2–Ge13 | 2.634 | 4 | 0.293 | 1.24 | 1.40 |
| Ti2–Ge2 | 2.638 | 4 | 0.291 | 1.24 | 1.40 |
| Ti6–Ge2 | 2.644 | 4 | 0.289 | 1.24 | 1.40 |
| Ti3–Ge5 | 2.651 | 4 | 0.284 | 1.22 | 1.43 |
| Ti3–Ge9 | 2.666 | 4 | 0.278 | 1.23 | 1.44 |
| Ti4–Ge6 | 2.676 | 4 | 0.281 | 1.23 | 1.45 |
| Ti4–Ge10 | 2.688 | 4 | 0.275 | 1.24 | 1.45 |
| Ti5–Ge7 | 2.688 | 2 | 0.282 | 1.24 | 1.45 |
| Ti8–Ge6 | 2.688 | 4 | 0.275 | 1.24 | 1.45 |
| Ti1–Ge12 | 2.699 | 4 | 0.271 | 1.24 | 1.46 |
| Ti5–Ge1 | 2.721 | 4 | 0.265 | 1.25 | 1.47 |
| Ti1–Ge1 | 2.724 | 4 | 0.259 | 1.25 | 1.47 |
| Ti5–Ge11 | 2.737 | 2 | 0.264 | 1.26 | 1.48 |
| Ti4–Ge11 | 2.743 | 2 | 0.268 | 1.26 | 1.48 |
| Ti1–Ge16 | 2.745 | 2 | 0.262 | 1.26 | 1.48 |
| Ti1–Ge7 | 2.749 | 2 | 0.254 | 1.26 | 1.48 |
| Ti8–Ge8 | 2.749 | 2 | 0.265 | 1.26 | 1.48 |
| Ti3–Ge3 | 2.761 | 4 | 0.268 | 1.27 | 1.49 |
| Ti4–Ge8 | 2.767 | 2 | 0.256 | 1.27 | 1.49 |
| Ti1–Ge8 | 2.776 | 4 | 0.252 | 1.28 | 1.50 |
| Ti8–Ge16 | 2.783 | 2 | 0.244 | 1.25 | 1.53 |
| Ti4–Ge7 | 2.792 | 4 | 0.240 | 1.26 | 1.54 |
| Ti5–Ge4 | 2.792 | 2 | 0.242 | 1.28 | 1.51 |
| Ti7–Ge14 | 2.843 | 2 | 0.235 | 1.31 | 1.54 |
| Ti2–Ge6 | 2.857 | 4 | 0.217 | 1.31 | 1.54 |
| Ti6–Ge10 | 2.894 | 2 | 0.206 | 1.33 | 1.56 |
| Ti1–Ge15 | 2.916 | 2 | 0.208 | 1.31 | 1.60 |
| Ti4–Ge2 | 3.045 | 4 | 0.166 | 1.37 | 1.67 |
| Ti8–Ge13 | 3.054 | 2 | 0.164 | 1.37 | 1.68 |
| Ti1–Ge4 | 3.302 | 2 | 0.123 | 1.45 | 1.85 |
| Ti2–Ti4 | 3.347 | 2 | 0.135 | 1.64 | 1.71 |
| Ti3–Ti6 | 3.360 | 4 | 0.147 | 1.65 | 1.71 |
| Ti2–Ti7 | 3.372 | 4 | 0.151 | 1.72 | 1.65 |
| Ti2–Ti8 | 3.379 | 2 | 0.131 | 1.69 | 1.69 |
| Ti2–Ti3 | 3.392 | 4 | 0.149 | 1.73 | 1.66 |
| Ti4–Ti6 | 3.411 | 2 | 0.127 | 1.71 | 1.71 |
| Ti1–Ti5 | 3.662 | 2 | 0.131 | 1.61 | 2.05 |
| Ti4–Ti8 | 3.668 | 2 | 0.134 | 1.58 | 2.09 |
| Ti1–Ti1 | 3.694 | 1 | 0.130 | 1.85 | 1.85 |
| Ti1–Ti1 | 3.698 | 2 | 0.136 | 1.85 | 1.85 |
| Ba2–Ge3 | 3.147 | 4 | 0.176 | 1.60 | 1.54 |
| Ba1–Ge15 | 3.275 | 4 | 0.146 | 1.64 | 1.64 |
| Ba1–Ge3 | 3.400 | 4 | 0.121 | 1.70 | 1.70 |
| Ba1–Ge4 | 3.417 | 4 | 0.117 | 1.67 | 1.74 |
| Ba2–Ge4 | 3.421 | 4 | 0.112 | 1.71 | 1.71 |
| Ba1–Ge14 | 3.513 | 4 | 0.097 | 1.72 | 1.79 |
| Ba2–Ge9 | 3.653 | 2 | 0.089 | 1.79 | 1.86 |
| Ba1–Ge1 | 3.834 | 2 | 0.067 | 1.84 | 1.99 |
| Ba2–Ti3 | 4.101 | 2 | 0.074 | 1.89 | 2.21 |
| Ba1–Ba2 | 3.656 | 2 | 0.057 | 1.83 | 1.83 |
| Ba1–Ba1 | 3.698 | 2 | 0.057 | 1.85 | 1.85 |
| Ba2–Ba2 | 3.698 | 1 | 0.064 | 1.85 | 1.85 |
| Ba1–Ba1 | 3.858 | 1 | 0.043 | 1.93 | 1.93 |

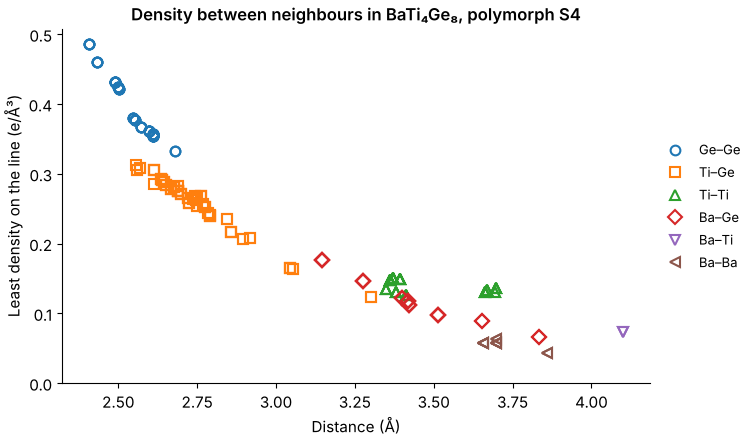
The least electron density on the straight line between each pair of neighbours, against their distance.

This is the density in e/Å³ along the densest contact of each pair of elements, against the share of the way from the first atom to the second.

| Share | Ge–Ge, 2.41 Å | Ti–Ge, 2.55 Å | Ti–Ti, 3.37 Å | Ba–Ge, 3.15 Å | Ba–Ti, 4.10 Å | Ba–Ba, 3.70 Å |
| --- | --- | --- | --- | --- | --- | --- |
| 0.15 | 27.2 | 9.54 | 6 | 13.7 | 4.01 | 6.36 |
| 0.20 | 8.13 | 5.74 | 2.27 | 3.64 | 1.58 | 2.13 |
| 0.25 | 2.67 | 2.78 | 0.8 | 1.77 | 0.748 | 1.11 |
| 0.30 | 1.16 | 1.27 | 0.338 | 1.02 | 0.327 | 0.548 |
| 0.35 | 0.718 | 0.625 | 0.204 | 0.573 | 0.151 | 0.261 |
| 0.40 | 0.566 | 0.384 | 0.165 | 0.326 | 0.0891 | 0.129 |
| 0.45 | 0.504 | 0.316 | 0.153 | 0.211 | 0.0744 | 0.0772 |
| 0.50 | 0.486 | 0.322 | 0.151 | 0.176 | 0.077 | 0.0636 |
| 0.55 | 0.506 | 0.369 | 0.153 | 0.192 | 0.0865 | 0.0772 |
| 0.60 | 0.568 | 0.459 | 0.163 | 0.243 | 0.0982 | 0.129 |
| 0.65 | 0.722 | 0.608 | 0.201 | 0.336 | 0.114 | 0.261 |
| 0.70 | 1.17 | 0.947 | 0.331 | 0.494 | 0.15 | 0.548 |
| 0.75 | 2.67 | 2.01 | 0.789 | 0.845 | 0.279 | 1.11 |
| 0.80 | 8.13 | 6.07 | 2.25 | 2.15 | 0.852 | 2.13 |
| 0.85 | 27.2 | 21.8 | 5.97 | 8.91 | 3.13 | 6.36 |

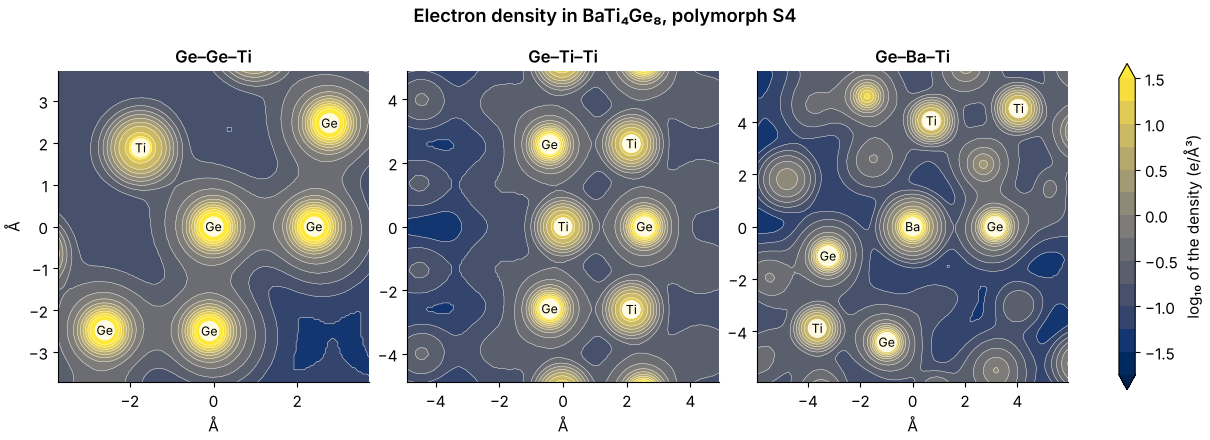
The density of all electrons in planes through Ge–Ge–Ti, Ge–Ti–Ti and Ge–Ba–Ti, with contours a quarter of a decade apart. Atoms within 0.35 Å of a plane are labelled.

The electron localisation function, ELF, is near 1 where electrons pair, 0.5 in a uniform gas, and near 0 between closed shells. It was found from the smooth valence orbitals on a grid of 24×70×108 points, so it is only qualitative near a nucleus, and means nothing inside the cores. These are its values along the same lines.

| Share | Ge–Ge | Ti–Ge | Ti–Ti | Ba–Ge | Ba–Ti | Ba–Ba |
| --- | --- | --- | --- | --- | --- | --- |
| 0.25 | 0.17 | 0.73 | 0.41 | 0.89 | 0.83 | 0.88 |
| 0.30 | 0.28 | 0.50 | 0.15 | 0.86 | 0.56 | 0.78 |
| 0.35 | 0.35 | 0.23 | 0.12 | 0.72 | 0.17 | 0.51 |
| 0.40 | 0.44 | 0.14 | 0.19 | 0.42 | 0.06 | 0.17 |
| 0.45 | 0.57 | 0.17 | 0.31 | 0.19 | 0.07 | 0.05 |
| 0.50 | 0.62 | 0.34 | 0.34 | 0.17 | 0.12 | 0.03 |
| 0.55 | 0.57 | 0.49 | 0.30 | 0.32 | 0.17 | 0.05 |
| 0.60 | 0.45 | 0.49 | 0.18 | 0.53 | 0.17 | 0.17 |
| 0.65 | 0.35 | 0.42 | 0.11 | 0.57 | 0.12 | 0.51 |
| 0.70 | 0.28 | 0.35 | 0.14 | 0.46 | 0.07 | 0.78 |
| 0.75 | 0.18 | 0.25 | 0.39 | 0.37 | 0.10 | 0.88 |

| Pair | Mean ELF where the density is least |
| --- | --- |
| Ge–Ge | 0.58 |
| Ti–Ge | 0.25 |
| Ti–Ti | 0.30 |
| Ba–Ge | 0.13 |
| Ba–Ti | 0.08 |
| Ba–Ba | 0.02 |

Its maxima above 0.6 that lie over 0.45 Å from every nucleus mark bonding pairs, lone pairs, or the closed outer shell of an anion or a cation. One this close to a heavy atom can lie inside its core. In a void with almost no density the function is unreliable. This is the highest beside each site.

| Nearest site | ELF | Fractional position | Distance (Å) | Next nearest | Its distance (Å) |
| --- | --- | --- | --- | --- | --- |
| Ba2 | 0.91 | 0.208 0.500 0.398 | 0.80 | Ge3 | 2.80 |
| Ba1 | 0.91 | 0.208 0.186 0.528 | 0.78 | Ge15 | 2.86 |
| Ti3 | 0.83 | 0.208 0.300 0.231 | 0.50 | Ge5 | 2.19 |
| Ti7 | 0.83 | 0.208 0.029 0.231 | 0.47 | Ge5 | 2.17 |
| Ti8 | 0.83 | 0.375 0.971 0.954 | 0.49 | Ge6 | 2.21 |
| Ti6 | 0.83 | 0.458 0.471 0.120 | 0.49 | Ge2 | 2.18 |
| Ti4 | 0.83 | 0.583 0.643 0.954 | 0.48 | Ge10 | 2.25 |
| Ti1 | 0.83 | 0.958 0.800 0.722 | 0.51 | Ge1 | 2.25 |
| Ti2 | 0.83 | 0.667 0.857 0.120 | 0.49 | Ge13 | 2.21 |
| Ti5 | 0.83 | 0.958 0.471 0.722 | 0.48 | Ge1 | 2.25 |
| Ge3 | 0.79 | 0.708 0.314 0.426 | 1.30 | Ba1 | 2.61 |
| Ge4 | 0.79 | 0.750 0.657 0.519 | 1.28 | Ba1 | 2.65 |
| Ge14 | 0.78 | 0.625 0.000 0.426 | 1.27 | Ba1 | 2.67 |
| Ge15 | 0.74 | 0.750 0.000 0.519 | 1.31 | Ba1 | 2.71 |
| Ge1 | 0.69 | 0.375 0.229 0.694 | 1.22 | Ti1 | 1.93 |
| Ge7 | 0.68 | 0.875 0.343 0.769 | 1.21 | Ti5 | 1.89 |
| Ge12 | 0.66 | 0.417 0.100 0.704 | 1.19 | Ti1 | 1.80 |
| Ge5 | 0.66 | 0.292 0.843 0.241 | 1.26 | Ti7 | 1.85 |
| Ge16 | 0.66 | 0.875 0.986 0.769 | 1.19 | Ti1 | 1.89 |
| Ge9 | 0.65 | 0.875 0.500 0.222 | 1.24 | Ti3 | 2.06 |
| Ge11 | 0.64 | 0.458 0.486 0.907 | 1.20 | Ti4 | 1.88 |
| Ge8 | 0.64 | 0.458 0.157 0.907 | 1.24 | Ti8 | 1.91 |
| Ge6 | 0.62 | 0.667 0.171 0.981 | 1.21 | Ti4 | 1.95 |
| Ge10 | 0.62 | 0.667 0.500 0.981 | 1.21 | Ti4 | 2.01 |
| Ge13 | 0.62 | 0.792 0.000 0.130 | 1.23 | Ti2 | 2.03 |
| Ge2 | 0.62 | 0.208 0.400 0.139 | 1.22 | Ti6 | 1.77 |

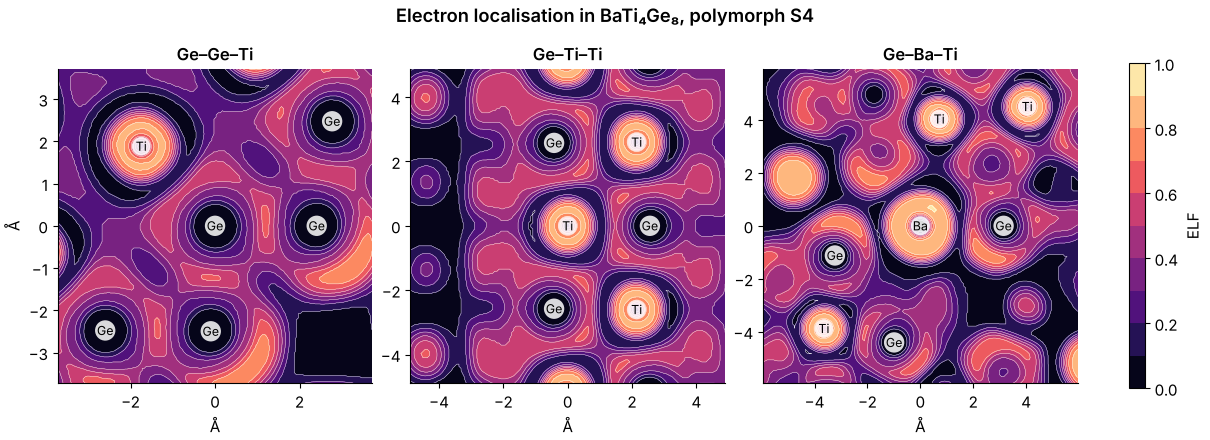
The electron localisation function of the valence electrons in planes through Ge–Ge–Ti, Ge–Ti–Ti and Ge–Ba–Ti. Atoms within 0.35 Å of a plane are labelled, and values inside their cores mean nothing. Any specks or ragged edges where the density is low are numerical noise.

VASP averages an electron's electrostatic energy in the smooth density over a small sphere round each nucleus. Between atoms of one element, a lower energy tends to bind the core electrons more tightly. It isn't a core level, which also feels exchange and correlation, and the true shape of the atom's own shells inside its sphere. So calculated core levels can split by more or less. These are VASP's values in eV, with the atoms in order of atomic number.

```
 average (electrostatic) potential at core
       1-103.3175       2-103.2179       3-103.2378       4-103.2589       5-103.0340
       6-103.2649       7-103.2378       8-103.2589       9-103.3175      10-103.2179
      11-103.2317      12-103.2443      13 -33.0068      14 -33.2175      15 -32.8830
      16 -33.1700      17 -33.0051      18 -33.2187      19 -33.3174      20 -33.2705
      21 -33.0068      22 -33.2175      23 -32.8830      24 -33.1700      25 -33.0248
      26 -33.2438      27 -33.3174      28 -33.2321      29 -33.1299      30 -33.2241
      31 -32.9922      32 -32.8577      33 -33.0051      34 -33.2187      35 -33.3150
      36 -33.2705      37 -87.3854      38 -86.9778      39 -87.3854
```

| Site | Energy at the core (eV) | Below the element's mean (eV) | Madelung potential of the Bader charges (V) |
| --- | --- | --- | --- |
| Ba1 | -87.385 | +0.14 | -6.53 |
| Ba2 | -86.978 | -0.27 | -6.58 |
| Ti1 | -103.317 | +0.08 | -12.80 |
| Ti2 | -103.218 | -0.02 | -9.40 |
| Ti3 | -103.238 | 0.00 | -9.96 |
| Ti4 | -103.259 | +0.02 | -12.64 |
| Ti5 | -103.034 | -0.20 | -13.66 |
| Ti6 | -103.265 | +0.03 | -9.09 |
| Ti7 | -103.232 | 0.00 | -10.22 |
| Ti8 | -103.244 | +0.01 | -12.65 |
| Ge1 | -33.007 | -0.13 | +4.33 |
| Ge2 | -33.218 | +0.08 | +12.32 |
| Ge3 | -32.883 | -0.25 | +6.22 |
| Ge4 | -33.170 | +0.04 | +3.25 |
| Ge5 | -33.005 | -0.13 | +10.29 |
| Ge6 | -33.219 | +0.09 | +6.74 |
| Ge7 | -33.317 | +0.18 | +1.36 |
| Ge8 | -33.270 | +0.14 | +1.42 |
| Ge9 | -33.025 | -0.11 | +10.94 |
| Ge10 | -33.244 | +0.11 | +6.50 |
| Ge11 | -33.232 | +0.10 | +1.46 |
| Ge12 | -33.130 | 0.00 | +3.92 |
| Ge13 | -33.224 | +0.09 | +12.13 |
| Ge14 | -32.992 | -0.14 | +4.41 |
| Ge15 | -32.858 | -0.28 | +6.60 |
| Ge16 | -33.315 | +0.18 | +1.37 |

The Madelung potentials are Ewald sums over point charges at the other nuclei. A higher one binds electrons more tightly, but it leaves out the atom's own charge and the shapes of its neighbours, so it need not follow small shifts. Their energy, E = ½ Σ qV, is -4.16 eV per atom with the Bader charges.

## Thermal expansion and heat capacity of polymorph S4

The phonons here are calculated in the learned interatomic potential that was used for the structure search.

A harmonic crystal doesn't expand. A real one does because its frequencies change with strain, so that straining it can lower the phonons' free energy at the cost of some elastic energy. Two routes are taken. The first expands to first order about the static structure, which gives every direction. The second finds the least of the free energy over several volumes, which also gives the bulk modulus against temperature, but it keeps the static shape of the cell at each volume. Neither includes the change of frequency that the phonons' own amplitudes bring.

### Polymorph S4

The structure (Amm2, 39 atoms) was taken from DFT and relaxed again in the learned potential, since phonons need a structure at rest in the forces that are used. Its volume went from 18.474 to 18.519 Å³ per atom, a change of 0.2%, and the furthest that an atom moved within the cell was 0.035 Å. The conventional cell is then a = 11.053, b = 3.715 and c = 35.175 Å, with α = 90.0°, β = 90.0° and γ = 90.0°.

The force constants come from moving each of the 39 atoms of the primitive cell by ±0.02 Å along three axes, in a supercell of 2184 atoms whose shortest repeat is 37.0 Å. On a mesh of 18×6×4 wave vectors, which avoids Γ, the frequencies reach 9.41 THz and average 5.23 THz. The lowest is 0.34 THz, so none is imaginary.

The mesh's modes are spread as follows, per atom of the crystal. Each mode is divided among the elements by their shares of its kinetic energy.

| Frequency (THz) | All | Ti | Ge | Ba |
| --- | --- | --- | --- | --- |
| 0.31 to 0.63 | 0.0014 | 0.0002 | 0.0008 | 0.0004 |
| 0.63 to 0.94 | 0.0309 | 0.0014 | 0.0115 | 0.0179 |
| 0.94 to 1.25 | 0.0315 | 0.0018 | 0.0096 | 0.0201 |
| 1.25 to 1.57 | 0.0230 | 0.0029 | 0.0123 | 0.0079 |
| 1.57 to 1.88 | 0.0494 | 0.0042 | 0.0234 | 0.0218 |
| 1.88 to 2.20 | 0.0791 | 0.0068 | 0.0451 | 0.0271 |
| 2.20 to 2.51 | 0.1026 | 0.0097 | 0.0658 | 0.0270 |
| 2.51 to 2.82 | 0.1141 | 0.0129 | 0.0781 | 0.0231 |
| 2.82 to 3.14 | 0.1388 | 0.0189 | 0.0999 | 0.0200 |
| 3.14 to 3.45 | 0.1483 | 0.0225 | 0.1097 | 0.0160 |
| 3.45 to 3.76 | 0.1425 | 0.0192 | 0.1066 | 0.0167 |
| 3.76 to 4.08 | 0.1563 | 0.0235 | 0.1213 | 0.0115 |
| 4.08 to 4.39 | 0.1641 | 0.0227 | 0.1338 | 0.0075 |
| 4.39 to 4.70 | 0.1736 | 0.0177 | 0.1477 | 0.0081 |
| 4.70 to 5.02 | 0.0763 | 0.0114 | 0.0629 | 0.0021 |
| 5.02 to 5.33 | 0.0812 | 0.0226 | 0.0582 | 0.0004 |
| 5.33 to 5.64 | 0.0931 | 0.0284 | 0.0643 | 0.0004 |
| 5.64 to 5.96 | 0.1389 | 0.0501 | 0.0882 | 0.0006 |
| 5.96 to 6.27 | 0.1546 | 0.0502 | 0.1038 | 0.0005 |
| 6.27 to 6.59 | 0.1429 | 0.0569 | 0.0856 | 0.0004 |
| 6.59 to 6.90 | 0.1404 | 0.0790 | 0.0609 | 0.0005 |
| 6.90 to 7.21 | 0.1606 | 0.0970 | 0.0634 | 0.0003 |
| 7.21 to 7.53 | 0.1610 | 0.0978 | 0.0631 | 0.0001 |
| 7.53 to 7.84 | 0.1282 | 0.0742 | 0.0539 | 0.0001 |
| 7.84 to 8.15 | 0.1251 | 0.0682 | 0.0569 | 0.0000 |
| 8.15 to 8.47 | 0.1484 | 0.0771 | 0.0712 | 0.0001 |
| 8.47 to 8.78 | 0.0342 | 0.0215 | 0.0127 | 0.0000 |
| 8.78 to 9.09 | 0.0484 | 0.0199 | 0.0285 | 0.0001 |
| 9.09 to 9.41 | 0.0114 | 0.0044 | 0.0070 | 0.0000 |

#### Heat capacity and entropy

With x = hν/kT, a mode adds k·x²eˣ/(eˣ − 1)² to the heat capacity, k[x/(eˣ − 1) − ln(1 − e⁻ˣ)] to the entropy, and hν/2 + kT ln(1 − e⁻ˣ) to the free energy. These are averaged over the mesh, and given per atom. The mean square frequency is 31.71 THz², which corresponds to a Debye temperature of (h/k)·√(5⟨ν²⟩/3) = 349 K.

| T (K) | Free energy (meV) | Energy (meV) | Entropy (k) | Cv (k) | Cv (J/(g K)) |
| --- | --- | --- | --- | --- | --- |
| 0 | 32.45 | 32.45 | 0.0000 | 0.0000 | 0.0000 |
| 30 | 32.37 | 32.67 | 0.1193 | 0.2929 | 0.0348 |
| 40 | 32.22 | 33.02 | 0.2348 | 0.5266 | 0.0626 |
| 50 | 31.95 | 33.59 | 0.3793 | 0.7797 | 0.0926 |
| 75 | 30.68 | 35.93 | 0.8116 | 1.3741 | 0.1632 |
| 100 | 28.44 | 39.40 | 1.2723 | 1.8244 | 0.2167 |
| 125 | 25.21 | 43.69 | 1.7150 | 2.1351 | 0.2537 |
| 150 | 21.07 | 48.53 | 2.1242 | 2.3469 | 0.2788 |
| 200 | 10.33 | 59.24 | 2.8379 | 2.5981 | 0.3086 |
| 250 | −3.21 | 70.75 | 3.4333 | 2.7311 | 0.3245 |
| 300 | −19.12 | 82.70 | 3.9387 | 2.8086 | 0.3337 |
| 350 | −37.06 | 94.91 | 4.3756 | 2.8572 | 0.3394 |
| 400 | −56.75 | 107.30 | 4.7594 | 2.8896 | 0.3433 |
| 450 | −78.01 | 119.80 | 5.1011 | 2.9122 | 0.3460 |
| 500 | −100.66 | 132.38 | 5.4088 | 2.9285 | 0.3479 |
| 600 | −149.65 | 157.72 | 5.9448 | 2.9500 | 0.3505 |
| 700 | −202.89 | 183.20 | 6.4006 | 2.9631 | 0.3520 |
| 800 | −259.79 | 208.78 | 6.7969 | 2.9717 | 0.3530 |
| 900 | −319.90 | 234.41 | 7.1473 | 2.9776 | 0.3537 |
| 1000 | −382.87 | 260.09 | 7.4612 | 2.9818 | 0.3542 |

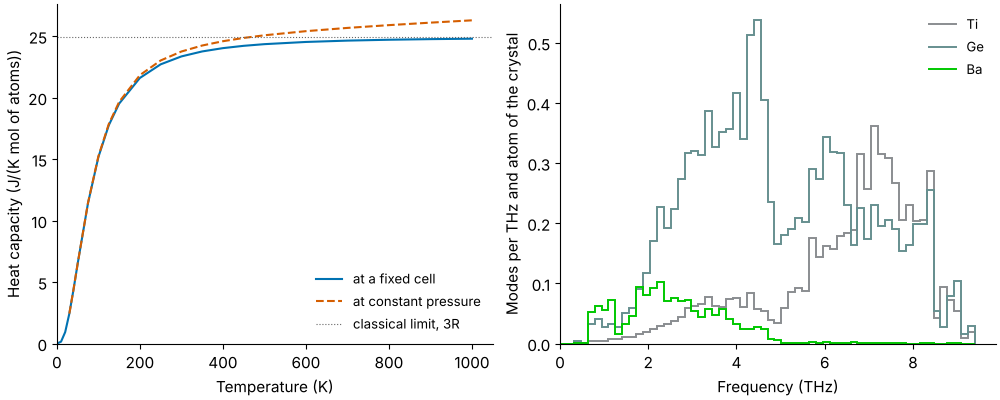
The lattice's heat capacity in S4 (left), and the density of the phonons from which it comes, divided among the elements by their shares of each mode's kinetic energy (right).

#### Stiffness

The cell was strained by ±0.6% in each of the six Voigt directions, with shears as engineering strains, and its atoms were relaxed each time. x, y and z are the Cartesian axes in which the conventional cell's unit vectors are a = (1.000, 0.000, 0.000), b = (0.000, −1.000, 0.000), c = (0.000, 0.000, −1.000). Stresses are in GPa, and positive in tension.

| Strain | xx | yy | zz | yz | xz | xy | Energy (meV/atom) | Largest shift (Å) |
| --- | --- | --- | --- | --- | --- | --- | --- | --- |
| +xx | 1.001 | 0.367 | 0.301 | 0.000 | 0.000 | 0.000 | 0.349 | 0.006 |
| −xx | −1.035 | −0.386 | −0.311 | 0.000 | 0.000 | 0.000 | 0.357 | 0.006 |
| +yy | 0.367 | 0.900 | 0.331 | 0.000 | 0.000 | 0.000 | 0.314 | 0.010 |
| −yy | −0.386 | −0.926 | −0.344 | 0.000 | 0.000 | 0.000 | 0.319 | 0.010 |
| +zz | 0.299 | 0.330 | 0.814 | 0.000 | 0.000 | 0.000 | 0.284 | 0.016 |
| −zz | −0.313 | −0.345 | −0.850 | 0.000 | 0.000 | 0.000 | 0.293 | 0.016 |
| +yz | −0.002 | −0.003 | −0.005 | 0.310 | 0.000 | 0.000 | 0.108 | 0.012 |
| −yz | −0.002 | −0.003 | −0.005 | −0.310 | 0.000 | 0.000 | 0.108 | 0.012 |
| +xz | −0.002 | −0.001 | −0.005 | 0.000 | 0.274 | 0.000 | 0.095 | 0.014 |
| −xz | −0.002 | −0.001 | −0.005 | 0.000 | −0.274 | 0.000 | 0.095 | 0.014 |
| +xy | −0.008 | −0.007 | −0.002 | 0.000 | 0.000 | 0.515 | 0.178 | 0.004 |
| −xy | −0.008 | −0.007 | −0.002 | 0.000 | 0.000 | −0.515 | 0.178 | 0.004 |

Each column of the stiffness is the difference between two such stresses over 0.012. So C₁₁ = (1.001 − (−1.035))/0.012 = 169.6 GPa. Making the matrix symmetric and giving it the relaxed structure's symmetry changes no entry by more than 0.1 GPa.

| C (GPa) | xx | yy | zz | yz | xz | xy |
| --- | --- | --- | --- | --- | --- | --- |
| xx | 169.6 | 62.7 | 51.0 | 0.0 | 0.0 | 0.0 |
| yy | 62.7 | 152.2 | 56.2 | 0.0 | 0.0 | 0.0 |
| zz | 51.0 | 56.2 | 138.7 | 0.0 | 0.0 | 0.0 |
| yz | 0.0 | 0.0 | 0.0 | 51.7 | 0.0 | 0.0 |
| xz | 0.0 | 0.0 | 0.0 | 0.0 | 45.7 | 0.0 |
| xy | 0.0 | 0.0 | 0.0 | 0.0 | 0.0 | 85.8 |

Its least eigenvalue is 45.7 GPa, so it resists every strain. Its inverse is the compliance S, and one over the sum of S's upper left nine entries is the static bulk modulus under even pressure, 88.1 GPa.

#### Grüneisen parameters

The force constants were calculated again in each of the twelve strained cells. A mode with eigenvector e and angular frequency ω then has γᵢ = −⟨e|∂D/∂εᵢ|e⟩/(2ω²) = −∂ln ω/∂εᵢ, where D is the dynamical matrix, and its volume parameter is the mean of γ along x, y and z. The optical modes at Γ are these. Each tensor is given the relaxed structure's symmetry, since a supercell can have less. Modes within 0.005 THz share their mean.

| Mode | THz | Mostly | γ xx | γ yy | γ zz | γ volume |
| --- | --- | --- | --- | --- | --- | --- |
| 4 | 0.91 | Ba 74% | −0.48 | 3.75 | 11.62 | 4.96 |
| 5 | 1.24 | Ge 61% | 0.45 | 0.26 | 1.08 | 0.60 |
| 6 | 1.32 | Ge 63% | 1.30 | 1.02 | 5.27 | 2.53 |
| 7 | 1.53 | Ge 55% | 0.86 | 0.87 | 3.76 | 1.83 |
| 8 | 1.58 | Ba 77% | 1.79 | 2.70 | 3.09 | 2.53 |
| 9 | 1.69 | Ge 69% | 2.00 | 1.18 | 3.88 | 2.35 |
| 10 | 1.80 | Ge 72% | 0.69 | 0.71 | 5.42 | 2.27 |
| 11 | 1.87 | Ba 90% | 1.84 | 2.57 | 4.30 | 2.90 |
| 12 | 2.04 | Ge 66% | 0.61 | 0.30 | 0.91 | 0.61 |
| 13 | 2.06 | Ge 57% | 0.86 | 0.91 | 4.41 | 2.06 |
| 14 | 2.26 | Ge 58% | 0.53 | 0.69 | 1.02 | 0.75 |
| 15 | 2.26 | Ge 76% | 1.30 | 0.92 | 1.21 | 1.14 |
| 16 | 2.32 | Ge 55% | 1.70 | 1.14 | 4.69 | 2.51 |
| 17 | 2.37 | Ba 46% | 1.27 | 1.79 | 0.69 | 1.25 |
| 18 | 2.43 | Ge 68% | 1.95 | 1.61 | 2.31 | 1.96 |
| 19 | 2.51 | Ge 69% | 1.26 | 0.87 | 1.85 | 1.32 |
| 20 | 2.52 | Ge 74% | 0.85 | 1.44 | 3.04 | 1.78 |
| 21 | 2.79 | Ge 84% | 1.09 | 2.40 | 2.31 | 1.93 |
| 22 | 2.96 | Ge 76% | 1.19 | 0.58 | 1.49 | 1.09 |
| 23 | 2.99 | Ge 78% | 0.09 | 1.42 | 1.44 | 0.98 |
| 24 | 3.03 | Ge 90% | 1.21 | 0.14 | 4.11 | 1.82 |
| 25 | 3.13 | Ge 62% | 0.89 | 0.92 | 1.79 | 1.20 |
| 26 | 3.14 | Ge 70% | 0.89 | 0.92 | 1.79 | 1.20 |
| 27 | 3.18 | Ge 88% | 2.19 | 1.71 | 1.46 | 1.79 |
| 28 | 3.19 | Ge 80% | 2.19 | 1.71 | 1.46 | 1.79 |
| 29 | 3.24 | Ge 89% | 2.03 | 2.26 | 1.15 | 1.82 |
| 30 | 3.33 | Ge 84% | 0.96 | 2.54 | 1.32 | 1.61 |
| 31 | 3.39 | Ge 68% | 1.26 | 1.36 | 1.23 | 1.28 |
| 32 | 3.51 | Ge 58% | 1.71 | 0.57 | 3.21 | 1.83 |
| 33 | 3.57 | Ge 55% | 1.66 | 1.49 | 1.56 | 1.57 |
| 34 | 3.61 | Ge 61% | 1.77 | 1.51 | 1.88 | 1.72 |
| 35 | 3.65 | Ge 81% | 2.57 | 2.23 | 0.62 | 1.81 |
| 36 | 3.68 | Ge 75% | 1.24 | 1.58 | 1.84 | 1.55 |
| 37 | 3.72 | Ge 78% | 2.71 | 2.24 | 0.47 | 1.81 |
| 38 | 3.77 | Ge 80% | 0.89 | 1.63 | 1.83 | 1.45 |
| 39 | 3.81 | Ge 79% | 2.53 | 1.18 | 1.07 | 1.59 |
| 40 | 3.98 | Ge 77% | 1.78 | 2.14 | −0.75 | 1.06 |
| 41 | 4.02 | Ge 78% | 2.47 | 0.98 | 0.73 | 1.39 |
| 42 | 4.10 | Ge 88% | 2.19 | 2.08 | 0.59 | 1.62 |
| 43 | 4.13 | Ge 76% | 1.61 | 1.38 | 1.30 | 1.43 |
| 44 | 4.14 | Ge 83% | 1.38 | 1.14 | 0.63 | 1.05 |
| 45 | 4.16 | Ge 88% | 2.08 | 2.11 | 0.58 | 1.59 |
| 46 | 4.27 | Ge 83% | 1.15 | 1.38 | 0.59 | 1.04 |
| 47 | 4.31 | Ge 67% | 1.69 | 1.23 | 1.42 | 1.45 |
| 48 | 4.36 | Ge 77% | 2.27 | 0.78 | 0.98 | 1.34 |
| 49 | 4.38 | Ge 64% | 3.00 | 0.85 | 0.84 | 1.56 |
| 50 | 4.39 | Ge 99% | 0.49 | 0.53 | 1.37 | 0.80 |
| 51 | 4.49 | Ge 76% | 1.36 | 1.42 | 0.99 | 1.26 |
| 52 | 4.50 | Ge 88% | 0.95 | 1.13 | 1.20 | 1.09 |
| 53 | 4.64 | Ge 90% | 1.81 | 1.93 | 0.89 | 1.54 |
| 54 | 4.66 | Ge 93% | 1.82 | 2.03 | 0.63 | 1.49 |
| 55 | 4.79 | Ge 84% | 1.85 | 1.28 | 1.04 | 1.39 |
| 56 | 4.83 | Ge 88% | 2.36 | 1.29 | 0.71 | 1.45 |
| 57 | 4.98 | Ge 92% | 1.77 | 1.46 | 0.70 | 1.31 |
| 58 | 5.00 | Ge 93% | 2.21 | 1.29 | 0.76 | 1.42 |
| 59 | 5.18 | Ge 68% | 1.32 | 0.64 | 1.26 | 1.07 |
| 60 | 5.32 | Ge 69% | 2.21 | 1.02 | 0.99 | 1.41 |
| 61 | 5.33 | Ge 65% | 2.06 | 0.85 | 1.21 | 1.38 |
| 62 | 5.49 | Ge 63% | 2.28 | 3.16 | 0.46 | 1.97 |
| 63 | 5.61 | Ge 67% | 1.75 | 0.99 | 1.46 | 1.40 |
| 64 | 5.64 | Ge 81% | 2.29 | 2.82 | 0.00 | 1.70 |
| 65 | 5.67 | Ge 62% | 2.12 | 2.01 | 1.03 | 1.72 |
| 66 | 5.67 | Ge 50% | 2.12 | 2.01 | 1.03 | 1.72 |
| 67 | 5.68 | Ge 52% | 2.09 | 1.24 | 1.21 | 1.52 |
| 68 | 5.92 | Ge 63% | 1.92 | 1.06 | 1.47 | 1.48 |
| 69 | 5.93 | Ge 96% | 3.41 | 2.61 | 0.16 | 2.06 |
| 70 | 6.07 | Ge 83% | 1.22 | 1.60 | 1.75 | 1.52 |
| 71 | 6.10 | Ge 77% | 1.74 | 1.97 | 1.04 | 1.58 |
| 72 | 6.21 | Ge 88% | 2.36 | 2.88 | 0.63 | 1.96 |
| 73 | 6.23 | Ge 65% | 2.19 | 1.51 | 0.82 | 1.51 |
| 74 | 6.24 | Ge 67% | 1.63 | 2.54 | 1.07 | 1.74 |
| 75 | 6.25 | Ge 60% | 1.94 | 1.64 | 1.12 | 1.57 |
| 76 | 6.30 | Ge 74% | 1.57 | 1.65 | 1.09 | 1.44 |
| 77 | 6.36 | Ge 75% | 1.88 | 1.57 | 1.21 | 1.55 |
| 78 | 6.46 | Ge 59% | 1.37 | 1.27 | 1.31 | 1.32 |
| 79 | 6.60 | Ge 69% | 1.37 | 1.56 | 1.25 | 1.39 |
| 80 | 6.62 | Ti 62% | 1.45 | 1.56 | 1.73 | 1.58 |
| 81 | 6.62 | Ge 55% | 1.57 | 2.34 | 1.53 | 1.81 |
| 82 | 6.83 | Ti 50% | 1.81 | 1.47 | 1.24 | 1.50 |
| 83 | 6.88 | Ti 51% | 1.70 | 1.57 | 1.40 | 1.56 |
| 84 | 6.94 | Ti 75% | 2.88 | 1.26 | 0.79 | 1.64 |
| 85 | 7.02 | Ti 76% | 2.93 | 1.39 | 0.78 | 1.70 |
| 86 | 7.05 | Ti 54% | 1.73 | 1.72 | 0.96 | 1.47 |
| 87 | 7.06 | Ti 83% | 2.41 | 2.29 | 0.74 | 1.81 |
| 88 | 7.15 | Ti 86% | 2.51 | 2.30 | 0.75 | 1.85 |
| 89 | 7.16 | Ti 66% | 2.01 | 1.59 | 1.33 | 1.64 |
| 90 | 7.20 | Ti 64% | 1.80 | 1.63 | 1.26 | 1.56 |
| 91 | 7.21 | Ge 77% | 1.73 | 2.29 | 1.86 | 1.96 |
| 92 | 7.26 | Ti 70% | 1.61 | 1.55 | 1.44 | 1.53 |
| 93 | 7.27 | Ti 66% | 1.61 | 1.55 | 1.44 | 1.53 |
| 94 | 7.38 | Ti 60% | 1.81 | 1.27 | 1.51 | 1.53 |
| 95 | 7.50 | Ti 72% | 1.96 | 2.39 | 0.88 | 1.74 |
| 96 | 7.51 | Ti 70% | 2.07 | 2.01 | 1.07 | 1.72 |
| 97 | 7.59 | Ge 53% | 2.45 | 1.80 | 0.67 | 1.64 |
| 98 | 7.60 | Ti 71% | 1.81 | 1.70 | 1.14 | 1.55 |
| 99 | 7.60 | Ti 59% | 1.81 | 1.70 | 1.14 | 1.55 |
| 100 | 7.68 | Ti 62% | 2.79 | 2.32 | 0.67 | 1.93 |
| 101 | 7.76 | Ti 59% | 1.44 | 1.38 | 1.39 | 1.40 |
| 102 | 7.77 | Ge 54% | 1.49 | 2.59 | 1.19 | 1.76 |
| 103 | 7.78 | Ti 52% | 2.26 | 1.54 | 1.06 | 1.62 |
| 104 | 7.89 | Ti 70% | 2.30 | 2.24 | 0.83 | 1.79 |
| 105 | 7.95 | Ti 75% | 2.06 | 1.42 | 1.46 | 1.65 |
| 106 | 7.97 | Ti 67% | 2.90 | 1.11 | 0.72 | 1.58 |
| 107 | 7.98 | Ge 52% | 1.14 | 1.46 | 1.45 | 1.35 |
| 108 | 8.08 | Ge 84% | 1.35 | 2.16 | 1.08 | 1.53 |
| 109 | 8.13 | Ge 52% | 1.89 | 1.55 | 1.05 | 1.50 |
| 110 | 8.18 | Ge 55% | 2.29 | 2.05 | 0.76 | 1.70 |
| 111 | 8.29 | Ti 54% | 1.32 | 1.20 | 1.44 | 1.32 |
| 112 | 8.37 | Ti 51% | 1.65 | 1.15 | 1.17 | 1.32 |
| 113 | 8.44 | Ti 65% | 2.26 | 1.45 | 0.70 | 1.47 |
| 114 | 8.46 | Ge 50% | 1.72 | 1.49 | 1.10 | 1.44 |
| 115 | 8.74 | Ti 82% | 1.05 | 1.09 | 1.97 | 1.37 |
| 116 | 8.89 | Ge 73% | 1.38 | 1.03 | 1.15 | 1.19 |
| 117 | 9.02 | Ge 64% | 1.65 | 1.22 | 1.08 | 1.32 |

Over the whole mesh, with the branches numbered by frequency at each wave vector:

| Branch | Range (THz) | Mean γ | Its standard deviation | Heat capacity at 300 K (k) | Mostly |
| --- | --- | --- | --- | --- | --- |
| 1 | 0.34 to 0.95 | 5.08 | 1.95 | 0.999 | Ba 59% |
| 2 | 0.36 to 1.20 | 5.39 | 1.87 | 0.998 | Ba 73% |
| 3 | 0.65 to 1.91 | 1.99 | 0.77 | 0.995 | Ba 56% |
| 4 | 0.91 to 2.17 | 1.68 | 0.66 | 0.994 | Ge 49% |
| 5 | 1.01 to 2.23 | 1.11 | 0.46 | 0.993 | Ge 57% |
| 6 | 1.14 to 2.33 | 1.35 | 0.52 | 0.992 | Ge 58% |
| 7 | 1.46 to 2.41 | 1.10 | 0.76 | 0.991 | Ge 57% |
| 8 | 1.58 to 2.45 | 1.10 | 0.69 | 0.990 | Ge 61% |
| 9 | 1.75 to 2.63 | 1.32 | 0.41 | 0.989 | Ge 64% |
| 10 | 1.81 to 2.68 | 1.43 | 0.41 | 0.989 | Ge 68% |
| 11 | 1.88 to 2.74 | 1.46 | 0.32 | 0.988 | Ge 65% |
| 12 | 1.94 to 2.81 | 1.42 | 0.38 | 0.987 | Ge 63% |
| 13 | 2.02 to 2.85 | 1.45 | 0.37 | 0.987 | Ge 67% |
| 14 | 2.13 to 2.88 | 1.39 | 0.36 | 0.986 | Ge 69% |
| 15 | 2.18 to 2.99 | 1.37 | 0.33 | 0.985 | Ge 71% |
| 16 | 2.28 to 3.01 | 1.25 | 0.32 | 0.984 | Ge 67% |
| 17 | 2.30 to 3.06 | 1.31 | 0.18 | 0.984 | Ge 70% |
| 18 | 2.41 to 3.12 | 1.33 | 0.24 | 0.983 | Ge 68% |
| 19 | 2.53 to 3.21 | 1.38 | 0.20 | 0.982 | Ge 71% |
| 20 | 2.63 to 3.28 | 1.44 | 0.22 | 0.982 | Ge 69% |
| 21 | 2.69 to 3.33 | 1.33 | 0.20 | 0.981 | Ge 69% |
| 22 | 2.76 to 3.38 | 1.34 | 0.23 | 0.980 | Ge 70% |
| 23 | 2.80 to 3.39 | 1.38 | 0.17 | 0.979 | Ge 69% |
| 24 | 2.88 to 3.45 | 1.28 | 0.26 | 0.978 | Ge 74% |
| 25 | 2.98 to 3.57 | 1.31 | 0.24 | 0.978 | Ge 75% |
| 26 | 3.03 to 3.60 | 1.35 | 0.16 | 0.977 | Ge 72% |
| 27 | 3.07 to 3.73 | 1.31 | 0.21 | 0.976 | Ge 74% |
| 28 | 3.12 to 3.74 | 1.35 | 0.16 | 0.975 | Ge 73% |
| 29 | 3.25 to 3.83 | 1.36 | 0.19 | 0.974 | Ge 76% |
| 30 | 3.31 to 3.85 | 1.31 | 0.22 | 0.973 | Ge 76% |
| 31 | 3.35 to 3.89 | 1.34 | 0.17 | 0.973 | Ge 76% |
| 32 | 3.40 to 3.94 | 1.33 | 0.24 | 0.972 | Ge 75% |
| 33 | 3.45 to 3.97 | 1.35 | 0.16 | 0.971 | Ge 76% |
| 34 | 3.48 to 4.03 | 1.35 | 0.18 | 0.970 | Ge 77% |
| 35 | 3.54 to 4.04 | 1.38 | 0.20 | 0.970 | Ge 78% |
| 36 | 3.57 to 4.12 | 1.39 | 0.15 | 0.969 | Ge 78% |
| 37 | 3.60 to 4.14 | 1.44 | 0.14 | 0.968 | Ge 79% |
| 38 | 3.63 to 4.17 | 1.41 | 0.13 | 0.967 | Ge 78% |
| 39 | 3.74 to 4.22 | 1.40 | 0.22 | 0.966 | Ge 78% |
| 40 | 3.79 to 4.26 | 1.37 | 0.17 | 0.966 | Ge 78% |
| 41 | 3.84 to 4.29 | 1.27 | 0.15 | 0.965 | Ge 78% |
| 42 | 3.86 to 4.33 | 1.33 | 0.13 | 0.964 | Ge 78% |
| 43 | 3.90 to 4.37 | 1.30 | 0.13 | 0.963 | Ge 80% |
| 44 | 3.94 to 4.41 | 1.28 | 0.14 | 0.962 | Ge 82% |
| 45 | 4.04 to 4.47 | 1.30 | 0.09 | 0.961 | Ge 83% |
| 46 | 4.14 to 4.49 | 1.25 | 0.13 | 0.960 | Ge 85% |
| 47 | 4.27 to 4.52 | 1.28 | 0.11 | 0.960 | Ge 86% |
| 48 | 4.30 to 4.54 | 1.27 | 0.13 | 0.959 | Ge 85% |
| 49 | 4.37 to 4.58 | 1.22 | 0.19 | 0.958 | Ge 87% |
| 50 | 4.42 to 4.60 | 1.30 | 0.16 | 0.958 | Ge 86% |
| 51 | 4.48 to 4.64 | 1.27 | 0.16 | 0.957 | Ge 88% |
| 52 | 4.51 to 4.76 | 1.37 | 0.10 | 0.956 | Ge 84% |
| 53 | 4.59 to 4.82 | 1.41 | 0.11 | 0.954 | Ge 82% |
| 54 | 4.62 to 4.97 | 1.40 | 0.12 | 0.953 | Ge 80% |
| 55 | 4.73 to 5.13 | 1.42 | 0.09 | 0.950 | Ge 83% |
| 56 | 4.77 to 5.16 | 1.42 | 0.11 | 0.949 | Ge 77% |
| 57 | 4.87 to 5.27 | 1.43 | 0.12 | 0.947 | Ge 76% |
| 58 | 5.04 to 5.33 | 1.36 | 0.15 | 0.944 | Ge 69% |
| 59 | 5.12 to 5.40 | 1.38 | 0.13 | 0.943 | Ge 73% |
| 60 | 5.20 to 5.51 | 1.48 | 0.09 | 0.941 | Ge 70% |
| 61 | 5.40 to 5.53 | 1.46 | 0.08 | 0.939 | Ge 67% |
| 62 | 5.45 to 5.65 | 1.55 | 0.10 | 0.937 | Ge 71% |
| 63 | 5.52 to 5.70 | 1.57 | 0.09 | 0.935 | Ge 68% |
| 64 | 5.61 to 5.77 | 1.56 | 0.09 | 0.934 | Ge 63% |
| 65 | 5.67 to 5.85 | 1.65 | 0.10 | 0.932 | Ge 59% |
| 66 | 5.68 to 5.91 | 1.57 | 0.09 | 0.931 | Ge 61% |
| 67 | 5.72 to 5.96 | 1.61 | 0.09 | 0.930 | Ge 64% |
| 68 | 5.85 to 6.00 | 1.64 | 0.11 | 0.928 | Ge 68% |
| 69 | 5.91 to 6.09 | 1.68 | 0.11 | 0.927 | Ge 66% |
| 70 | 5.94 to 6.12 | 1.66 | 0.10 | 0.926 | Ge 66% |
| 71 | 5.98 to 6.14 | 1.64 | 0.07 | 0.925 | Ge 70% |
| 72 | 6.07 to 6.22 | 1.65 | 0.07 | 0.924 | Ge 73% |
| 73 | 6.08 to 6.23 | 1.64 | 0.10 | 0.923 | Ge 68% |
| 74 | 6.17 to 6.29 | 1.65 | 0.07 | 0.921 | Ge 65% |
| 75 | 6.24 to 6.36 | 1.65 | 0.08 | 0.920 | Ge 65% |
| 76 | 6.26 to 6.42 | 1.64 | 0.06 | 0.918 | Ge 61% |
| 77 | 6.33 to 6.54 | 1.63 | 0.06 | 0.917 | Ge 57% |
| 78 | 6.39 to 6.58 | 1.61 | 0.15 | 0.916 | Ge 59% |
| 79 | 6.41 to 6.63 | 1.64 | 0.09 | 0.914 | Ge 55% |
| 80 | 6.47 to 6.65 | 1.65 | 0.11 | 0.913 | Ge 56% |
| 81 | 6.50 to 6.71 | 1.66 | 0.07 | 0.911 | Ti 55% |
| 82 | 6.56 to 6.82 | 1.73 | 0.14 | 0.909 | Ti 57% |
| 83 | 6.70 to 6.84 | 1.73 | 0.11 | 0.907 | Ti 58% |
| 84 | 6.78 to 6.88 | 1.74 | 0.14 | 0.906 | Ti 57% |
| 85 | 6.83 to 6.97 | 1.75 | 0.15 | 0.905 | Ti 57% |
| 86 | 6.85 to 7.05 | 1.71 | 0.13 | 0.903 | Ti 58% |
| 87 | 6.89 to 7.09 | 1.74 | 0.11 | 0.902 | Ti 61% |
| 88 | 6.94 to 7.19 | 1.74 | 0.12 | 0.901 | Ti 62% |
| 89 | 6.98 to 7.21 | 1.67 | 0.11 | 0.899 | Ti 60% |
| 90 | 7.01 to 7.25 | 1.70 | 0.09 | 0.898 | Ti 61% |
| 91 | 7.09 to 7.28 | 1.65 | 0.08 | 0.897 | Ti 61% |
| 92 | 7.12 to 7.36 | 1.65 | 0.10 | 0.896 | Ti 61% |
| 93 | 7.17 to 7.43 | 1.67 | 0.07 | 0.895 | Ti 65% |
| 94 | 7.24 to 7.51 | 1.61 | 0.06 | 0.893 | Ti 61% |
| 95 | 7.29 to 7.54 | 1.64 | 0.09 | 0.892 | Ti 63% |
| 96 | 7.31 to 7.56 | 1.66 | 0.10 | 0.890 | Ti 60% |
| 97 | 7.38 to 7.58 | 1.63 | 0.11 | 0.889 | Ti 59% |
| 98 | 7.44 to 7.60 | 1.65 | 0.12 | 0.888 | Ti 60% |
| 99 | 7.50 to 7.67 | 1.73 | 0.13 | 0.886 | Ti 55% |
| 100 | 7.53 to 7.78 | 1.66 | 0.12 | 0.885 | Ti 57% |
| 101 | 7.55 to 7.80 | 1.68 | 0.11 | 0.883 | Ti 56% |
| 102 | 7.60 to 7.85 | 1.63 | 0.10 | 0.882 | Ti 59% |
| 103 | 7.66 to 7.93 | 1.64 | 0.11 | 0.879 | Ti 57% |
| 104 | 7.79 to 8.05 | 1.55 | 0.13 | 0.877 | Ti 57% |
| 105 | 7.89 to 8.08 | 1.55 | 0.13 | 0.875 | Ti 58% |
| 106 | 7.94 to 8.09 | 1.52 | 0.14 | 0.874 | Ti 58% |
| 107 | 7.99 to 8.15 | 1.60 | 0.08 | 0.871 | Ti 54% |
| 108 | 8.09 to 8.20 | 1.65 | 0.08 | 0.870 | Ge 56% |
| 109 | 8.14 to 8.34 | 1.61 | 0.10 | 0.868 | Ti 50% |
| 110 | 8.18 to 8.40 | 1.56 | 0.10 | 0.866 | Ti 55% |
| 111 | 8.25 to 8.44 | 1.52 | 0.13 | 0.864 | Ti 51% |
| 112 | 8.30 to 8.45 | 1.41 | 0.15 | 0.863 | Ti 53% |
| 113 | 8.36 to 8.63 | 1.50 | 0.11 | 0.861 | Ti 50% |
| 114 | 8.40 to 8.66 | 1.49 | 0.11 | 0.860 | Ge 53% |
| 115 | 8.73 to 8.82 | 1.41 | 0.05 | 0.851 | Ti 79% |
| 116 | 8.82 to 8.98 | 1.28 | 0.06 | 0.846 | Ge 65% |
| 117 | 8.98 to 9.41 | 1.37 | 0.07 | 0.840 | Ge 64% |

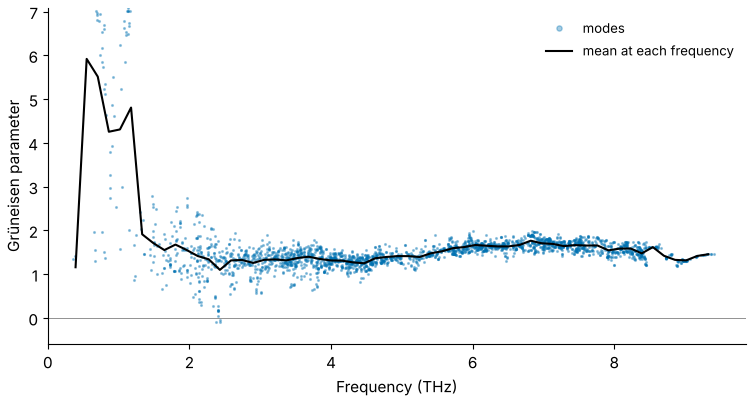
The volume Grüneisen parameters of 2,500 modes of S4 picked at random from the mesh, of which 6 lie outside the plot. A positive one softens as the crystal swells. Modes with a negative one hold 0.1% of the heat capacity at 300 K.

#### Expansion to first order

Warming at a fixed cell builds up a thermal pressure, positive in compression, whose slope with temperature is Σ c·γᵢ/V over the modes, where c is a mode's heat capacity. Letting the cell yield turns that into α = S·Σ c·γ/V. At 300 K, Cv = 2.8086 k per atom and V = 18.519 Å³ per atom, so Cv/V = 2.0939 MPa/K.

| Direction | γ, weighted by heat capacity | Thermal pressure's slope (MPa/K) | α (10⁻⁶/K) |
| --- | --- | --- | --- |
| xx | 1.638 | 3.430 | 12.14 |
| yy | 1.485 | 3.110 | 10.09 |
| zz | 1.524 | 3.191 | 14.45 |
| yz | 0.000 | 0.000 | 0.00 |
| xz | 0.000 | 0.000 | 0.00 |
| xy | 0.000 | 0.000 | 0.00 |

The first three add up to a volume coefficient of 36.7×10⁻⁶/K, and the shears are engineering strains. The tensor's principal values are 10.1, 12.1, 14.5×10⁻⁶/K. Zero-point motion alone swells the static cell by 0.48% in volume. The heat capacity at constant pressure adds T·V·α·C·α, which is 0.0480 k per atom at 300 K.

| T (K) | γ = αBV/Cv | α along a (10⁻⁶/K) | along b | along c | α volume | Volume over the static one (%) | Cp (J/(K mol of atoms)) |
| --- | --- | --- | --- | --- | --- | --- | --- |
| 30 | 2.194 | 0.60 | −2.28 | 7.12 | 5.44 | 0.482 | 2.438 |
| 40 | 1.867 | 1.34 | −1.67 | 8.65 | 8.32 | 0.489 | 4.383 |
| 50 | 1.725 | 2.30 | −0.69 | 9.77 | 11.38 | 0.499 | 6.492 |
| 75 | 1.605 | 4.92 | 2.19 | 11.55 | 18.66 | 0.537 | 11.453 |
| 100 | 1.572 | 7.10 | 4.60 | 12.56 | 24.26 | 0.591 | 15.228 |
| 125 | 1.559 | 8.67 | 6.32 | 13.19 | 28.17 | 0.657 | 17.851 |
| 150 | 1.553 | 9.75 | 7.50 | 13.59 | 30.84 | 0.731 | 19.655 |
| 200 | 1.548 | 11.05 | 8.91 | 14.06 | 34.02 | 0.894 | 21.830 |
| 250 | 1.545 | 11.74 | 9.66 | 14.31 | 35.71 | 1.068 | 23.023 |
| 300 | 1.544 | 12.14 | 10.09 | 14.45 | 36.69 | 1.249 | 23.751 |
| 350 | 1.543 | 12.40 | 10.37 | 14.54 | 37.31 | 1.435 | 24.237 |
| 400 | 1.543 | 12.57 | 10.55 | 14.60 | 37.72 | 1.622 | 24.587 |
| 450 | 1.543 | 12.69 | 10.68 | 14.64 | 38.00 | 1.812 | 24.855 |
| 500 | 1.542 | 12.77 | 10.77 | 14.67 | 38.21 | 2.002 | 25.070 |
| 600 | 1.542 | 12.89 | 10.89 | 14.71 | 38.49 | 2.386 | 25.406 |
| 700 | 1.542 | 12.95 | 10.96 | 14.73 | 38.65 | 2.771 | 25.670 |
| 800 | 1.542 | 13.00 | 11.01 | 14.75 | 38.76 | 3.159 | 25.895 |
| 900 | 1.542 | 13.03 | 11.05 | 14.76 | 38.84 | 3.547 | 26.098 |
| 1000 | 1.542 | 13.05 | 11.07 | 14.77 | 38.89 | 3.935 | 26.286 |

Under 30 K the mesh is too coarse for the few modes that count.

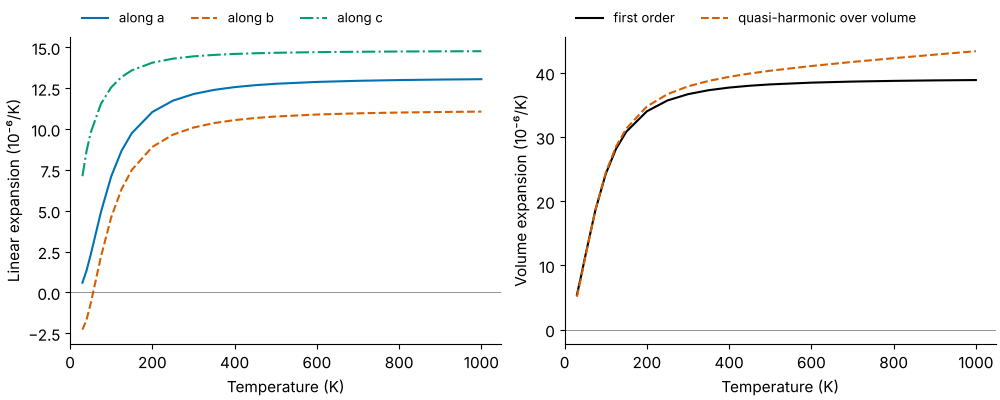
The coefficients of thermal expansion of S4, along the conventional cell's axes to first order (left) and of its volume (right). The quasi-harmonic curve ends where its least free energy leaves the volumes in the fit, or at 1,000 K.

#### The quasi-harmonic approximation over volume

At each of these volumes the cell's shape and the atoms were relaxed in the static potential, and the phonons were calculated again. Energies are in meV per atom, the static one being measured from the static minimum.

| Change (%) | Volume (Å³/atom) | Static energy | Static pressure (GPa) | Lowest mode (THz) | Mean (THz) | Phonons' free energy at 0 K | 300 K | 600 K | 900 K | In the fit |
| --- | --- | --- | --- | --- | --- | --- | --- | --- | --- | --- |
| −3.5 | 17.871 | 6.67 | 3.413 | 0.35 | 5.520 | 34.24 | −14.62 | −141.09 | −307.19 | yes |
| −2.0 | 18.149 | 2.12 | 1.865 | 0.34 | 5.395 | 33.47 | −16.52 | −144.69 | −312.52 | yes |
| −1.0 | 18.334 | 0.52 | 0.907 | 0.34 | 5.310 | 32.94 | −17.85 | −147.22 | −316.30 | yes |
| 0.0 | 18.519 | 0.00 | 0.000 | 0.34 | 5.231 | 32.45 | −19.12 | −149.65 | −319.90 | yes |
| 1.0 | 18.704 | 0.50 | −0.856 | 0.33 | 5.153 | 31.97 | −20.42 | −152.12 | −323.57 | yes |
| 2.0 | 18.890 | 1.96 | −1.665 | 0.33 | 5.077 | 31.49 | −21.69 | −154.57 | −327.21 | yes |
| 3.5 | 19.167 | 5.84 | −2.790 | 0.32 | 4.969 | 30.82 | −23.47 | −157.96 | −332.26 | yes |
| 5.0 | 19.445 | 11.58 | −3.822 | 0.32 | 4.863 | 30.17 | −25.30 | −161.48 | −337.49 | yes |
| 7.0 | 19.816 | 21.86 | −5.042 | 0.36i | 4.720 | 29.29 | −27.33 | −164.88 | −342.12 | no |
| 9.5 | 20.279 | 38.33 | −6.308 | 0.55i | 4.558 | 28.31 | −28.64 | −166.52 | −343.84 | no |

Modes that are imaginary or under 0.1 THz are left out of the sums, and take their entropy with them. So the fit uses the longest run of volumes round the static one in which a real lowest mode keeps a third of its frequency, the share that is left out changes by under 0.05%, the cell relaxed, and the results lie on smooth curves.

The static energy is fitted by a third-order Birch–Murnaghan curve, which gives the calculated pressures within 0.01 GPa, and the phonons' free energy by a parabola, which misses it at 300 K by at most 0.046 meV per atom. Their sum F is least at the equilibrium volume. There B = V·∂²F/∂V², α = (∂s/∂V)/B with s the entropy, and Cp = Cv + T·V·B·α².

| T (K) | Volume (Å³/atom) | B (GPa) | α volume (10⁻⁶/K) | The same to first order | Cp (J/(K mol of atoms)) |
| --- | --- | --- | --- | --- | --- |
| 0 | 18.6086 | 87.2 | 0.0 | 0.0 | 0.000 |
| 50 | 18.6125 | 87.0 | 11.2 | 11.4 | 6.567 |
| 75 | 18.6196 | 86.8 | 18.7 | 18.7 | 11.556 |
| 100 | 18.6294 | 86.6 | 24.5 | 24.3 | 15.337 |
| 125 | 18.6420 | 86.3 | 28.5 | 28.2 | 17.955 |
| 150 | 18.6558 | 86.0 | 31.3 | 30.8 | 19.752 |
| 200 | 18.6869 | 85.4 | 34.8 | 34.0 | 21.913 |
| 250 | 18.7203 | 84.8 | 36.7 | 35.7 | 23.096 |
| 300 | 18.7554 | 84.2 | 37.9 | 36.7 | 23.818 |
| 350 | 18.7916 | 83.5 | 38.8 | 37.3 | 24.302 |
| 400 | 18.8282 | 82.9 | 39.4 | 37.7 | 24.652 |
| 450 | 18.8655 | 82.3 | 39.9 | 38.0 | 24.922 |
| 500 | 18.9033 | 81.7 | 40.3 | 38.2 | 25.140 |
| 600 | 18.9805 | 80.4 | 41.1 | 38.5 | 25.488 |
| 700 | 19.0596 | 79.2 | 41.7 | 38.7 | 25.769 |
| 800 | 19.1394 | 78.0 | 42.3 | 38.8 | 26.016 |
| 900 | 19.2213 | 76.7 | 42.8 | 38.8 | 26.244 |
| 1000 | 19.3043 | 75.5 | 43.4 | 38.9 | 26.463 |

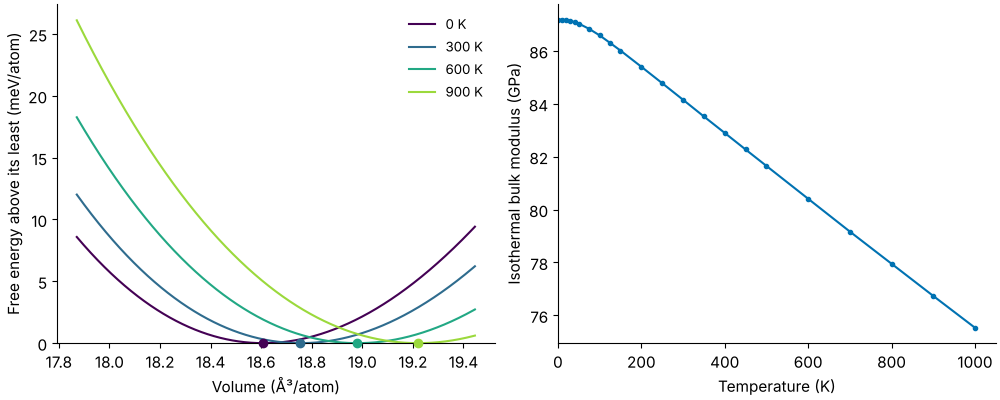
The fitted quasi-harmonic free energy of S4 against volume, each curve measured from its own lowest value, with a dot on each minimum that lies inside the range (left). The bulk modulus is the curvature at the minimum (right).

#### Error bars

The first-order calculation was repeated with a supercell of 1014 atoms, a mesh of 14×4×2 and strains of ±1.0%. Its lowest mode is 0.55 THz. At 300 K the two runs give the following.

| Run | α along a (10⁻⁶/K) | along b | along c | α volume | γ = αBV/Cv | Static B (GPa) | Cp (J/(K mol of atoms)) | Entropy (J/(K mol of atoms)) |
| --- | --- | --- | --- | --- | --- | --- | --- | --- |
| Main | 12.14 | 10.09 | 14.45 | 36.69 | 1.54 | 88.13 | 23.75 | 32.75 |
| Repeated | 12.36 | 9.77 | 15.15 | 37.28 | 1.57 | 88.14 | 23.76 | 32.75 |

The fit over volume was repeated without an outer volume.

| Fit | B (GPa) | α volume (10⁻⁶/K) |
| --- | --- | --- |
| All volumes | 84.15 | 37.90 |
| Without the smallest | 84.77 | 37.81 |
| Without the largest | 84.11 | 37.98 |

The potential was tested against r²SCAN+rVV10 in a cell of 39 atoms of S4, at rest and with every atom moved at random by about 0.06 Å along each axis, one way and then the opposite way. The part of the forces that changes sign is harmonic, and the part that keeps its sign is anharmonic.

| Part | DFT's rms force (eV/Å) | The potential's over DFT's, by least squares | Rms miss |
| --- | --- | --- | --- |
| Harmonic | 0.5641 | 1.01 | 5% |
| Anharmonic | 0.0908 | 0.97 | 13% |

Scaling each set of constants to match DFT gives a further row. The expansion goes as the cubic constants over the square of the harmonic ones, γ as their plain ratio, B as the harmonic ones, and the entropy as −1.5R times their logarithm.

| Value | Source | Arithmetic | Change |
| --- | --- | --- | --- |
| Volume expansion, first order (10⁻⁶/K) | supercell, mesh and strain | 37.28 − 36.69 | 0.59 |
| Volume expansion, first order (10⁻⁶/K) | the two theories | 37.90 − 36.69 | 1.21 |
| Volume expansion, first order (10⁻⁶/K) | the overall force ratio to DFT | 36.69 × (1.01²/0.97 − 1) | 1.90 |
| Volume expansion, quasi-harmonic over volume (10⁻⁶/K) | the two theories | 36.69 − 37.90 | −1.21 |
| Volume expansion, quasi-harmonic over volume (10⁻⁶/K) | the fit's range | 37.81 − 37.90 | −0.09 |
| Volume expansion, quasi-harmonic over volume (10⁻⁶/K) | the overall force ratio to DFT | 37.90 × (1.01²/0.97 − 1) | 1.96 |
| Grüneisen parameter, αBV/Cv | supercell, mesh and strain | 1.57 − 1.54 | 0.03 |
| Grüneisen parameter, αBV/Cv | the two theories | 1.21 × 0.0421, which is BV/Cv in 10⁶ K | 0.05 |
| Grüneisen parameter, αBV/Cv | the overall force ratio to DFT | 1.54 × (1.01/0.97 − 1) | 0.06 |
| Cp (J/(K mol of atoms)) | supercell, mesh and strain | 23.76 − 23.75 | 0.01 |
| Cp (J/(K mol of atoms)) | the expansion's bar | 2 × 2.33/36.69 × 0.40, which is Cp − Cv | 0.05 |
| Vibrational entropy (J/(K mol of atoms)) | supercell, mesh and strain | 32.75 − 32.75 | 0.00 |
| Vibrational entropy (J/(K mol of atoms)) | the overall force ratio to DFT | 1.5R × ln 1.01 | 0.12 |
| Static bulk modulus (GPa) | supercell, mesh and strain | 88.14 − 88.13 | 0.01 |
| Static bulk modulus (GPa) | the overall force ratio to DFT | 88.13 × (1/1.01 − 1) | −0.87 |
| Bulk modulus, quasi-harmonic over volume (GPa) | the fit's range | 84.77 − 84.15 | 0.62 |
| Bulk modulus, quasi-harmonic over volume (GPa) | the overall force ratio to DFT | 84.15 × (1/1.01 − 1) | −0.83 |

A value's bar is the root of the sum of the squares of its changes, and at least one in the last place that is printed.

### The polymorph's values

| At 300 K | Value | Error bar | The bar covers |
| --- | --- | --- | --- |
| Volume expansion, first order (10⁻⁶/K) | 36.7 | ±2.3 | supercell, mesh and strain; the two theories; the overall force ratio to DFT |
| Volume expansion, quasi-harmonic over volume (10⁻⁶/K) | 37.9 | ±2.3 | the two theories; the fit's range; the overall force ratio to DFT |
| Grüneisen parameter, αBV/Cv | 1.54 | ±0.08 | supercell, mesh and strain; the two theories; the overall force ratio to DFT |
| Cp (J/(K mol of atoms)) | 23.75 | ±0.05 | supercell, mesh and strain; the expansion's bar |
| Vibrational entropy (J/(K mol of atoms)) | 32.75 | ±0.12 | supercell, mesh and strain; the overall force ratio to DFT |
| Static bulk modulus (GPa) | 88.1 | ±0.9 | supercell, mesh and strain; the overall force ratio to DFT |
| Bulk modulus, quasi-harmonic over volume (GPa) | 84.2 | ±1.0 | the fit's range; the overall force ratio to DFT |
| Cp (J/(g K)) | 0.339 | ±0.001 | supercell, mesh and strain; the expansion's bar |
| Debye temperature of the hot limit, from the mean square frequency (K) | 349 | not calculated | nothing |

The linear expansion of S4 at 300 K, to first order and in 10⁻⁶/K, is:

| Run | Along a | Along b | Along c | Least principal value | Middle | Greatest |
| --- | --- | --- | --- | --- | --- | --- |
| Main | 12.1 | 10.1 | 14.5 | 10.1 | 12.1 | 14.5 |
| Repeated with other settings | 12.4 | 9.8 | 15.2 | 9.8 | 12.4 | 15.2 |

No bar covers anharmonicity beyond the quasi-harmonic level or the functional's error. The test against DFT enters only as overall ratios of the forces in a fixed cell, and strains nothing, so the potential's error can be far over these bars, most of all in the bulk modulus. Values above room temperature assume that the phase survives. The electrons' heat capacity is left out.

## Powder patterns and thermal motion of polymorph S4

DFT here is VASP in r²SCAN+rVV10.

The phonons here are calculated in the learned interatomic potential that was used for the structure search.

A powder pattern is how a laboratory would recognise the phase. The lines' places follow from the cell by Bragg's law, λ = 2d sin θ, and their strengths from the structure factor F = Σ f·exp(−2π² g·U·g)·exp(2πi g·r), summed over the atoms. Here g is the reciprocal vector of length 1/d, r an atom's place, U its tensor of mean square displacements, and f its scattering strength. For X-rays f starts at the atomic number and falls with sin θ/λ, and for neutrons it's a fixed length, which doesn't grow with the atomic number. Both come from standard tables for neutral, natural atoms. The wavelength is set to λ = 1.5406 Å (copper Kα₁) throughout.

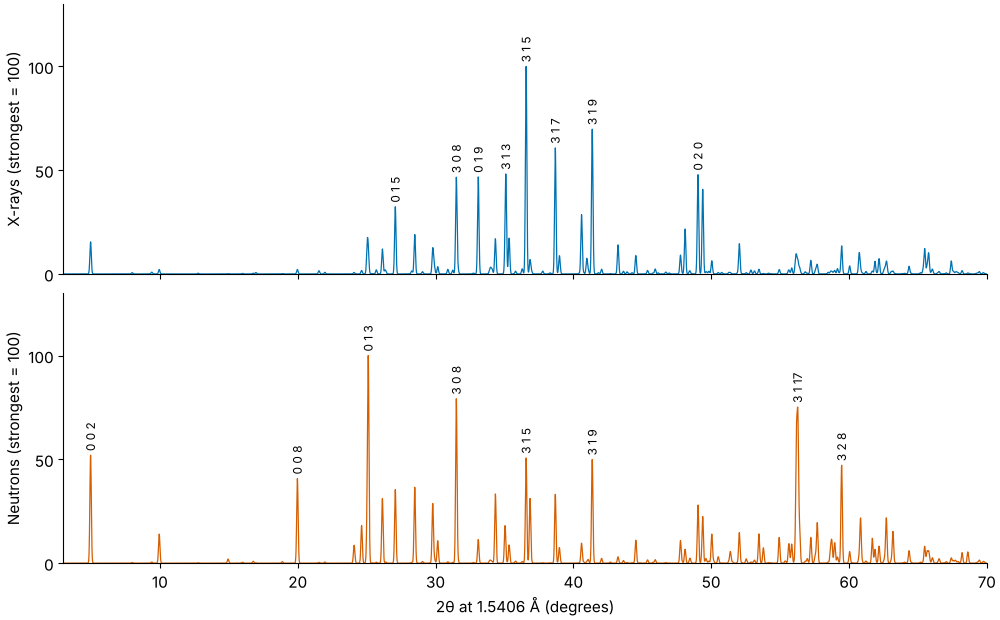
The calculated powder pattern of S4, for X-rays (top) and neutrons (bottom). Lines are given a full width of 0.12°, and some strong peaks are labelled, in the conventional cell of S4, by the reflection that adds the most at their top.

### Polymorph S4

DFT's static cell, in Amm2, has a = 11.016, b = 3.698 and c = 35.369 Å, with α = 90.0°, β = 90.0° and γ = 90.0°. The thermal strain comes from the learned potential's phonons in twelve strained cells. To first order it is the elastic compliance times Σ E·γ/V, where E is a mode's energy with its zero-point part, γ its Grüneisen tensor and V the volume. At 300 K that gives 0.43%, 0.37% and 0.45% along a, b and c. The cell then has a = 11.063, b = 3.712 and c = 35.530 Å, with α = 90.0°, β = 90.0° and γ = 90.0°, which is 1.3% larger in volume. The fractional coordinates are left as DFT's.

#### Thermal motion

An atom of mass m has U = Σ E·e·e*/(m·ω²), averaged over the mesh's wave vectors and summed over the branches, where E is a mode's energy with its zero-point part and e the atom's part of its eigenvector. These come from the learned potential's harmonic phonons, on a mesh of 18×6×4. A finite mesh misses a little of the longest waves' motion. At 300 K the distinct sites have the following, in Å², with B = 8π²U for the mean.

| Element and Wyckoff letter | x | y | z | Least U | Middle | Greatest | Mean U | B |
| --- | --- | --- | --- | --- | --- | --- | --- | --- |
| Ti c | 0.8323 | 0.5000 | 0.6399 | 0.0051 | 0.0060 | 0.0060 | 0.0057 | 0.45 |
| Ti c | 0.8338 | 0.5000 | 0.9434 | 0.0056 | 0.0057 | 0.0062 | 0.0058 | 0.46 |
| Ti c | 0.6682 | 0.0000 | 0.8817 | 0.0064 | 0.0066 | 0.0073 | 0.0068 | 0.53 |
| Ti c | 0.6671 | 0.0000 | 0.5225 | 0.0049 | 0.0051 | 0.0052 | 0.0051 | 0.40 |
| Ti b | 0.5000 | 0.5000 | 0.6370 | 0.0042 | 0.0050 | 0.0053 | 0.0048 | 0.38 |
| Ti b | 0.5000 | 0.5000 | 0.9413 | 0.0056 | 0.0058 | 0.0060 | 0.0058 | 0.46 |
| Ti a | 0.0000 | 0.0000 | 0.8827 | 0.0065 | 0.0070 | 0.0090 | 0.0075 | 0.59 |
| Ti a | 0.0000 | 0.0000 | 0.5237 | 0.0049 | 0.0051 | 0.0053 | 0.0051 | 0.40 |
| Ge c | 0.6640 | 0.0000 | 0.6611 | 0.0052 | 0.0061 | 0.0102 | 0.0072 | 0.57 |
| Ge c | 0.6665 | 0.0000 | 0.9541 | 0.0047 | 0.0062 | 0.0067 | 0.0059 | 0.46 |
| Ge c | 0.6789 | 0.5000 | 0.8239 | 0.0053 | 0.0078 | 0.0138 | 0.0090 | 0.71 |
| Ge c | 0.6216 | 0.5000 | 0.7063 | 0.0063 | 0.0082 | 0.0154 | 0.0100 | 0.79 |
| Ge c | 0.8370 | 0.5000 | 0.8708 | 0.0048 | 0.0080 | 0.0083 | 0.0071 | 0.56 |
| Ge c | 0.8334 | 0.5000 | 0.5049 | 0.0047 | 0.0051 | 0.0071 | 0.0057 | 0.45 |
| Ge c | 0.6670 | 0.5000 | 0.5816 | 0.0052 | 0.0058 | 0.0061 | 0.0057 | 0.45 |
| Ge c | 0.8327 | 0.0000 | 0.5813 | 0.0053 | 0.0055 | 0.0063 | 0.0057 | 0.45 |
| Ge b | 0.5000 | 0.5000 | 0.8674 | 0.0050 | 0.0072 | 0.0073 | 0.0065 | 0.51 |
| Ge b | 0.5000 | 0.5000 | 0.5043 | 0.0046 | 0.0053 | 0.0071 | 0.0057 | 0.45 |
| Ge b | 0.5000 | 0.0000 | 0.5800 | 0.0051 | 0.0056 | 0.0058 | 0.0055 | 0.44 |
| Ge a | 0.0000 | 0.0000 | 0.6590 | 0.0047 | 0.0068 | 0.0106 | 0.0074 | 0.58 |
| Ge a | 0.0000 | 0.0000 | 0.9550 | 0.0046 | 0.0061 | 0.0076 | 0.0061 | 0.48 |
| Ge a | 0.0000 | 0.5000 | 0.8217 | 0.0060 | 0.0104 | 0.0392 | 0.0185 | 1.46 |
| Ge a | 0.0000 | 0.5000 | 0.7037 | 0.0064 | 0.0079 | 0.0147 | 0.0097 | 0.77 |
| Ge a | 0.0000 | 0.5000 | 0.5825 | 0.0055 | 0.0057 | 0.0062 | 0.0058 | 0.46 |
| Ba c | 0.8249 | 0.0000 | 0.7572 | 0.0090 | 0.0091 | 0.0404 | 0.0195 | 1.54 |
| Ba b | 0.5000 | 0.0000 | 0.7783 | 0.0078 | 0.0083 | 0.0111 | 0.0090 | 0.71 |

| T (K) | Mean U of Ti | Mean U of Ge | Mean U of Ba |
| --- | --- | --- | --- |
| 0 | 0.0019 | 0.0017 | 0.0019 |
| 100 | 0.0026 | 0.0029 | 0.0056 |
| 200 | 0.0041 | 0.0051 | 0.0108 |
| 300 | 0.0058 | 0.0074 | 0.0160 |
| 400 | 0.0076 | 0.0098 | 0.0213 |
| 600 | 0.0112 | 0.0145 | 0.0319 |
| 900 | 0.0167 | 0.0217 | 0.0478 |

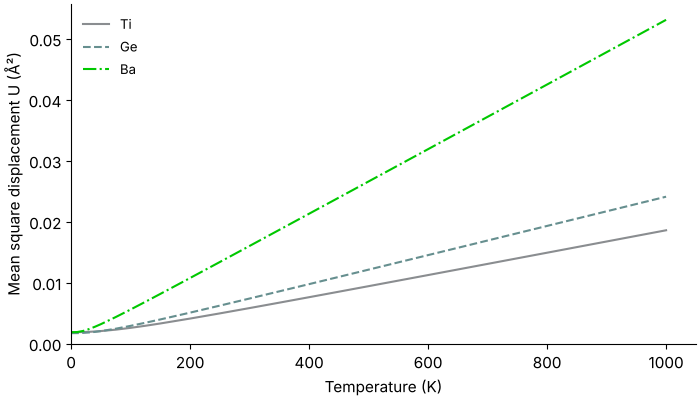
The harmonic mean square displacement along one direction in S4, averaged over directions and over each element's atoms. What remains at 0 K is zero-point motion.

#### The strongest X-ray line, worked through

For 3 1 5, d = 2.4550 Å, so 2θ = 36.57° and sin θ/λ = 0.2037 per Å. Each element's sum is over its atoms in the calculated cell of 39, and holds their phases and thermal factors.

| Element | f (electrons) | Sum, real part | Imaginary part |
| --- | --- | --- | --- |
| Ti | 15.94 | −4.367 | −0.476 |
| Ge | 25.41 | −9.951 | 3.556 |
| Ba | 44.36 | −1.184 | 2.454 |

Adding f times each sum gives |F| = 421.1 electrons. The line's strength is |F|² times the number of equivalent reflections, 8, times the Lorentz and polarisation factor (1 + cos²2θ)/(sin²θ·cos θ) = 17.6. Neutrons have the same form without the factor 1 + cos²2θ.

#### Lines

From 2θ = 3.1° to 70°, 124 distinct reflections reach 1% of the strongest for X-rays or for neutrons. Reflections that overlap are listed apart.

| h k l | d (Å) | 2θ (°) | Equivalents | X-ray F (electrons) | X-ray strength (strongest = 100) | Neutron F (fm) | Neutron strength (strongest = 100) |
| --- | --- | --- | --- | --- | --- | --- | --- |
| 0 0 2 | 17.7651 | 4.97 | 2 | 42.7 | 15.5 | 24.2 | 55.6 |
| 0 0 4 | 8.8825 | 9.95 | 2 | 31.9 | 2.1 | 25.1 | 15.0 |
| 0 0 6 | 5.9217 | 14.95 | 2 | 12.4 | 0.1 | 14.0 | 2.1 |
| 0 0 8 | 4.4413 | 19.98 | 2 | 64.7 | 2.1 | 85.1 | 43.6 |
| 1 0 8 | 4.1216 | 21.54 | 4 | 42.2 | 1.5 | 6.4 | 0.4 |
| 0 1 1 | 3.6919 | 24.09 | 4 | 32.4 | 0.7 | 27.6 | 6.4 |
| 3 0 0 | 3.6877 | 24.11 | 2 | 2.4 | 0.0 | 27.5 | 3.2 |
| 3 0 2 | 3.6107 | 24.64 | 4 | 50.3 | 1.7 | 49.1 | 19.3 |
| 0 0 10 | 3.5530 | 25.04 | 2 | 205.2 | 13.4 | 73.6 | 21.1 |
| 0 1 3 | 3.5421 | 25.12 | 4 | 125.6 | 10.0 | 113.8 | 100.0 |
| 2 0 8 | 3.4632 | 25.70 | 4 | 57.3 | 2.0 | 8.2 | 0.5 |
| 3 0 4 | 3.4059 | 26.14 | 4 | 143.8 | 12.0 | 68.2 | 33.3 |
| 1 0 10 | 3.3828 | 26.32 | 4 | 51.8 | 1.5 | 4.5 | 0.1 |
| 0 1 5 | 3.2901 | 27.08 | 4 | 244.9 | 32.3 | 75.2 | 37.9 |
| 1 1 5 | 3.1536 | 28.28 | 8 | 38.0 | 1.4 | 5.9 | 0.4 |
| 3 0 6 | 3.1303 | 28.49 | 4 | 198.0 | 19.0 | 80.2 | 39.1 |
| 2 1 1 | 3.0708 | 29.06 | 8 | 34.4 | 1.1 | 8.4 | 0.8 |
| 0 1 7 | 2.9962 | 29.80 | 4 | 160.1 | 11.3 | 73.7 | 30.3 |
| 2 0 10 | 2.9895 | 29.86 | 4 | 81.9 | 2.9 | 12.6 | 0.9 |
| 2 1 3 | 2.9829 | 29.93 | 8 | 51.1 | 2.3 | 12.6 | 1.8 |
| 0 0 12 | 2.9608 | 30.16 | 2 | 128.0 | 3.5 | 65.0 | 11.5 |
| 1 1 7 | 2.8920 | 30.89 | 8 | 52.0 | 2.2 | 8.1 | 0.7 |
| 1 0 12 | 2.8602 | 31.25 | 4 | 68.0 | 1.8 | 8.7 | 0.4 |
| 3 0 8 | 2.8372 | 31.51 | 4 | 344.4 | 46.2 | 129.7 | 84.6 |
| 2 1 5 | 2.8277 | 31.62 | 8 | 63.3 | 3.1 | 13.3 | 1.8 |
| 0 1 9 | 2.7043 | 33.10 | 4 | 365.0 | 46.7 | 51.4 | 12.1 |
| 4 0 4 | 2.6407 | 33.92 | 4 | 65.7 | 1.4 | 15.5 | 1.1 |
| 2 1 7 | 2.6346 | 34.00 | 8 | 62.3 | 2.6 | 11.4 | 1.1 |
| 1 1 9 | 2.6269 | 34.10 | 8 | 57.7 | 2.2 | 9.6 | 0.8 |
| 2 0 12 | 2.6104 | 34.33 | 4 | 103.4 | 3.5 | 18.5 | 1.5 |
| 3 1 1 | 2.6091 | 34.34 | 8 | 145.3 | 13.7 | 63.3 | 34.3 |
| 3 0 10 | 2.5587 | 35.04 | 4 | 122.9 | 4.7 | 66.8 | 18.4 |
| 3 1 3 | 2.5546 | 35.10 | 8 | 272.1 | 45.7 | 14.4 | 1.7 |
| 0 0 14 | 2.5379 | 35.34 | 2 | 336.8 | 17.2 | 68.0 | 9.4 |
| 4 0 6 | 2.5059 | 35.80 | 4 | 67.1 | 1.3 | 16.3 | 1.1 |
| 1 0 14 | 2.4736 | 36.29 | 4 | 92.7 | 2.5 | 14.4 | 0.8 |
| 3 1 5 | 2.4550 | 36.57 | 8 | 421.1 | 100.0 | 84.3 | 54.3 |
| 0 1 11 | 2.4367 | 36.86 | 4 | 157.0 | 6.8 | 94.1 | 33.3 |
| 2 1 9 | 2.4295 | 36.97 | 8 | 46.3 | 1.2 | 6.7 | 0.3 |
| 1 1 11 | 2.3796 | 37.77 | 8 | 51.5 | 1.4 | 5.4 | 0.2 |
| 3 1 7 | 2.3254 | 38.69 | 8 | 349.1 | 60.7 | 71.7 | 35.4 |
| 3 0 12 | 2.3088 | 38.98 | 4 | 163.8 | 6.6 | 45.3 | 7.0 |
| 2 0 14 | 2.3067 | 39.02 | 4 | 105.1 | 2.7 | 19.8 | 1.3 |
| 0 0 16 | 2.2206 | 40.59 | 2 | 505.4 | 28.6 | 80.6 | 10.3 |
| 0 1 13 | 2.2009 | 40.97 | 4 | 182.3 | 7.3 | 14.4 | 0.6 |
| 5 0 2 | 2.1957 | 41.08 | 4 | 89.3 | 1.7 | 24.1 | 1.8 |
| 3 1 9 | 2.1808 | 41.37 | 8 | 401.1 | 69.0 | 93.0 | 52.9 |
| 1 0 16 | 2.1772 | 41.44 | 4 | 69.2 | 1.0 | 13.3 | 0.5 |
| 5 0 4 | 2.1470 | 42.05 | 4 | 105.1 | 2.3 | 28.6 | 2.4 |
| 3 0 14 | 2.0906 | 43.24 | 4 | 268.3 | 14.0 | 34.1 | 3.3 |
| 5 0 6 | 2.0727 | 43.63 | 4 | 82.9 | 1.3 | 21.9 | 1.3 |
| 2 0 16 | 2.0608 | 43.90 | 4 | 73.6 | 1.0 | 11.6 | 0.4 |
| 3 1 11 | 2.0330 | 44.53 | 8 | 156.2 | 8.9 | 46.6 | 11.6 |
| 0 1 15 | 1.9968 | 45.38 | 4 | 97.9 | 1.7 | 25.4 | 1.7 |
| 0 0 18 | 1.9739 | 45.94 | 2 | 167.4 | 2.4 | 37.6 | 1.8 |
| 3 0 16 | 1.9024 | 47.77 | 4 | 241.9 | 9.1 | 69.8 | 11.6 |
| 3 1 13 | 1.8899 | 48.11 | 8 | 266.2 | 21.6 | 39.1 | 7.2 |
| 5 1 3 | 1.8766 | 48.47 | 8 | 47.0 | 0.7 | 21.2 | 2.1 |
| 0 2 0 | 1.8560 | 49.04 | 2 | 808.4 | 47.8 | 162.1 | 29.9 |
| 0 2 2 | 1.8459 | 49.33 | 4 | 34.8 | 0.2 | 24.7 | 1.4 |
| 6 0 0 | 1.8439 | 49.39 | 2 | 751.9 | 40.7 | 144.0 | 23.3 |
| 5 1 5 | 1.8361 | 49.61 | 8 | 46.8 | 0.6 | 21.3 | 2.0 |
| 4 1 11 | 1.8283 | 49.84 | 8 | 67.6 | 1.3 | 15.3 | 1.0 |
| 0 1 17 | 1.8212 | 50.04 | 4 | 212.5 | 6.3 | 82.2 | 14.9 |
| 0 2 4 | 1.8167 | 50.17 | 4 | 22.1 | 0.1 | 22.5 | 1.1 |
| 6 0 4 | 1.8054 | 50.51 | 4 | 70.4 | 0.7 | 39.2 | 3.3 |
| 0 0 20 | 1.7765 | 51.39 | 2 | 95.2 | 0.6 | 74.8 | 5.9 |
| 3 1 15 | 1.7559 | 52.04 | 8 | 237.0 | 14.3 | 61.7 | 15.7 |
| 3 0 18 | 1.7403 | 52.54 | 4 | 70.2 | 0.6 | 33.0 | 2.2 |
| 2 1 17 | 1.7298 | 52.89 | 8 | 85.0 | 1.8 | 11.5 | 0.5 |
| 4 1 13 | 1.7222 | 53.14 | 8 | 77.4 | 1.5 | 19.9 | 1.6 |
| 5 1 9 | 1.7125 | 53.46 | 8 | 90.4 | 2.0 | 24.4 | 2.3 |
| 0 2 8 | 1.7125 | 53.46 | 4 | 50.5 | 0.3 | 80.4 | 12.8 |
| 6 0 8 | 1.7029 | 53.79 | 4 | 44.5 | 0.2 | 63.6 | 7.9 |
| 0 1 19 | 1.6701 | 54.93 | 4 | 135.4 | 2.1 | 83.5 | 13.2 |
| 3 2 0 | 1.6579 | 55.37 | 4 | 2.5 | 0.0 | 24.8 | 1.1 |
| 1 1 19 | 1.6513 | 55.61 | 8 | 73.8 | 1.2 | 16.1 | 1.0 |
| 3 2 2 | 1.6507 | 55.63 | 8 | 44.9 | 0.4 | 47.7 | 8.4 |
| 6 1 1 | 1.6496 | 55.68 | 8 | 52.0 | 0.6 | 17.0 | 1.1 |
| 0 2 10 | 1.6451 | 55.84 | 4 | 163.3 | 2.9 | 73.0 | 9.8 |
| 5 1 11 | 1.6381 | 56.10 | 8 | 122.3 | 3.2 | 31.7 | 3.7 |
| 6 0 10 | 1.6366 | 56.16 | 4 | 194.2 | 4.1 | 77.0 | 10.8 |
| 6 1 3 | 1.6355 | 56.20 | 8 | 143.9 | 4.4 | 120.8 | 53.2 |
| 3 1 17 | 1.6329 | 56.29 | 8 | 167.2 | 6.0 | 136.7 | 68.0 |
| 3 2 4 | 1.6297 | 56.41 | 8 | 117.3 | 2.9 | 67.6 | 16.6 |
| 4 1 15 | 1.6189 | 56.82 | 8 | 70.1 | 1.0 | 16.5 | 1.0 |
| 0 0 22 | 1.6150 | 56.97 | 2 | 83.9 | 0.4 | 51.3 | 2.3 |
| 6 1 5 | 1.6085 | 57.23 | 8 | 177.2 | 6.5 | 61.0 | 13.2 |
| 3 0 20 | 1.6005 | 57.54 | 4 | 81.6 | 0.7 | 41.3 | 3.0 |
| 2 1 19 | 1.5988 | 57.61 | 8 | 97.2 | 1.9 | 24.5 | 2.1 |
| 3 2 6 | 1.5965 | 57.70 | 8 | 143.7 | 4.2 | 76.3 | 20.4 |
| 0 2 12 | 1.5726 | 58.66 | 4 | 102.9 | 1.0 | 62.2 | 6.6 |
| 6 1 7 | 1.5703 | 58.75 | 8 | 74.9 | 1.1 | 56.0 | 10.7 |
| 6 0 12 | 1.5652 | 58.96 | 4 | 129.4 | 1.6 | 78.4 | 10.4 |
| 5 1 13 | 1.5604 | 59.16 | 8 | 115.8 | 2.6 | 30.6 | 3.2 |
| 3 2 8 | 1.5532 | 59.47 | 8 | 267.4 | 13.5 | 122.9 | 50.4 |
| 0 1 21 | 1.5395 | 60.05 | 4 | 205.1 | 3.9 | 60.1 | 5.9 |
| 6 1 9 | 1.5234 | 60.75 | 8 | 231.2 | 9.6 | 30.5 | 3.0 |
| 3 1 19 | 1.5213 | 60.84 | 8 | 87.6 | 1.4 | 83.7 | 22.6 |
| 2 2 12 | 1.5126 | 61.23 | 8 | 82.6 | 1.2 | 18.4 | 1.1 |
| 3 2 10 | 1.5024 | 61.69 | 8 | 90.1 | 1.4 | 63.7 | 12.8 |
| 0 2 14 | 1.4981 | 61.89 | 4 | 265.2 | 6.1 | 67.2 | 7.1 |
| 6 0 14 | 1.4917 | 62.18 | 4 | 285.0 | 6.9 | 72.0 | 8.1 |
| 2 1 21 | 1.4832 | 62.58 | 8 | 87.8 | 1.3 | 19.7 | 1.2 |
| 5 1 15 | 1.4824 | 62.62 | 8 | 91.0 | 1.4 | 20.5 | 1.3 |
| 0 0 24 | 1.4804 | 62.71 | 2 | 326.2 | 4.5 | 169.7 | 22.2 |
| 3 0 22 | 1.4794 | 62.76 | 4 | 162.8 | 2.2 | 29.9 | 1.4 |
| 5 0 18 | 1.4730 | 63.06 | 4 | 115.8 | 1.1 | 27.9 | 1.2 |
| 6 1 11 | 1.4703 | 63.19 | 8 | 91.0 | 1.4 | 73.1 | 16.3 |
| 3 2 12 | 1.4465 | 64.35 | 8 | 129.2 | 2.6 | 42.5 | 5.4 |
| 2 2 14 | 1.4460 | 64.38 | 8 | 85.9 | 1.2 | 19.9 | 1.2 |
| 0 1 23 | 1.4262 | 65.38 | 4 | 155.6 | 1.9 | 16.8 | 0.4 |
| 0 2 16 | 1.4241 | 65.49 | 4 | 394.6 | 11.9 | 76.1 | 8.4 |
| 3 1 21 | 1.4207 | 65.67 | 8 | 153.8 | 3.6 | 44.3 | 5.7 |
| 6 0 16 | 1.4186 | 65.78 | 4 | 354.5 | 9.5 | 59.6 | 5.1 |
| 5 2 2 | 1.4174 | 65.84 | 8 | 71.4 | 0.8 | 23.2 | 1.5 |
| 6 1 13 | 1.4134 | 66.05 | 8 | 104.2 | 1.6 | 28.8 | 2.4 |
| 5 2 4 | 1.4041 | 66.54 | 8 | 86.0 | 1.1 | 28.1 | 2.2 |
| 3 2 14 | 1.3880 | 67.42 | 8 | 208.6 | 6.2 | 31.2 | 2.7 |
| 5 0 20 | 1.3853 | 67.57 | 4 | 133.2 | 1.3 | 31.2 | 1.4 |
| 5 2 6 | 1.3827 | 67.71 | 8 | 68.3 | 0.7 | 21.4 | 1.3 |
| 3 0 24 | 1.3739 | 68.21 | 4 | 151.2 | 1.6 | 63.0 | 5.4 |
| 0 0 26 | 1.3665 | 68.62 | 2 | 88.4 | 0.3 | 85.0 | 4.9 |
| 0 2 18 | 1.3521 | 69.46 | 4 | 129.9 | 1.1 | 34.1 | 1.6 |

### Limits

Texture, absorption, anomalous scattering and diffuse scattering are left out.

## Local structure and the atoms' vibrations of polymorph S4

The phonons here are calculated in the learned interatomic potential that was used for the structure search.

Total scattering and X-ray absorption fine structure see distances between atoms, blurred by vibration. Neighbours tend to move together, so the blur is less than their separate motions would give. For two atoms joined by the unit vector d, the mean square relative displacement is σ² = d·U₁·d + d·U₂·d − 2⟨(d·u₁)(d·u₂)⟩, where U is an atom's own mean square displacement and the last term is summed over all the phonons with their phases.

### Polymorph S4

The phonons are the learned potential's, from a supercell of 2184 atoms and a mesh of 18×6×4 wave vectors. Distances are those of its static structure, with no thermal expansion.

#### Near contacts

Each row is a set of contacts that symmetry makes equal, in the first shell of its two elements. Two elements are listed if their shortest distance is within 1.25 times the larger of their nearest-neighbour distances. A shell ends at the widest gap in their distances that begins within 1.35 times the shortest. σ² is in Å². The last column is the share of the two atoms' separate motion at 300 K that their moving together removes.

| Pair | Length (Å) | In the primitive cell | σ² at 20 K | σ² at 100 K | σ² at 200 K | σ² at 300 K | σ² at 450 K | σ² at 600 K | Correlation |
| --- | --- | --- | --- | --- | --- | --- | --- | --- | --- |
| Ti–Ge | 2.556 | 1 | 0.0024 | 0.0026 | 0.0035 | 0.0048 | 0.0068 | 0.0089 | 71% |
| Ti–Ge | 2.561 | 2 | 0.0023 | 0.0025 | 0.0034 | 0.0045 | 0.0064 | 0.0084 | 67% |
| Ti–Ge | 2.567 | 2 | 0.0023 | 0.0026 | 0.0035 | 0.0048 | 0.0068 | 0.0089 | 67% |
| Ti–Ge | 2.622 | 1 | 0.0025 | 0.0028 | 0.0039 | 0.0052 | 0.0075 | 0.0098 | 61% |
| Ti–Ge | 2.624 | 4 | 0.0025 | 0.0028 | 0.0039 | 0.0053 | 0.0076 | 0.0100 | 60% |
| Ti–Ge | 2.645 | 4 | 0.0025 | 0.0028 | 0.0040 | 0.0054 | 0.0077 | 0.0101 | 51% |
| Ti–Ge | 2.650 | 4 | 0.0026 | 0.0029 | 0.0040 | 0.0055 | 0.0079 | 0.0103 | 51% |
| Ti–Ge | 2.660 | 4 | 0.0026 | 0.0029 | 0.0041 | 0.0056 | 0.0081 | 0.0106 | 50% |
| Ti–Ge | 2.668 | 4 | 0.0027 | 0.0031 | 0.0045 | 0.0061 | 0.0088 | 0.0116 | 54% |
| Ti–Ge | 2.676 | 4 | 0.0026 | 0.0029 | 0.0040 | 0.0055 | 0.0079 | 0.0104 | 45% |
| Ti–Ge | 2.677 | 4 | 0.0027 | 0.0031 | 0.0044 | 0.0060 | 0.0087 | 0.0114 | 53% |
| Ti–Ge | 2.685 | 4 | 0.0026 | 0.0029 | 0.0042 | 0.0057 | 0.0081 | 0.0107 | 44% |
| Ti–Ge | 2.688 | 4 | 0.0026 | 0.0029 | 0.0042 | 0.0057 | 0.0082 | 0.0107 | 44% |
| Ti–Ge | 2.692 | 2 | 0.0025 | 0.0029 | 0.0041 | 0.0056 | 0.0081 | 0.0106 | 44% |
| Ti–Ge | 2.712 | 4 | 0.0028 | 0.0032 | 0.0048 | 0.0066 | 0.0095 | 0.0125 | 43% |
| Ti–Ge | 2.724 | 4 | 0.0028 | 0.0032 | 0.0047 | 0.0066 | 0.0095 | 0.0125 | 42% |
| Ti–Ge | 2.726 | 4 | 0.0028 | 0.0033 | 0.0049 | 0.0068 | 0.0098 | 0.0129 | 42% |
| Ti–Ge | 2.731 | 2 | 0.0027 | 0.0031 | 0.0044 | 0.0061 | 0.0088 | 0.0116 | 40% |
| Ti–Ge | 2.748 | 2 | 0.0028 | 0.0032 | 0.0048 | 0.0066 | 0.0095 | 0.0125 | 40% |
| Ti–Ge | 2.751 | 2 | 0.0028 | 0.0033 | 0.0048 | 0.0066 | 0.0096 | 0.0126 | 38% |
| Ti–Ge | 2.757 | 2 | 0.0030 | 0.0035 | 0.0052 | 0.0073 | 0.0106 | 0.0139 | 39% |
| Ti–Ge | 2.758 | 2 | 0.0028 | 0.0033 | 0.0049 | 0.0068 | 0.0098 | 0.0129 | 38% |
| Ti–Ge | 2.769 | 4 | 0.0030 | 0.0035 | 0.0052 | 0.0073 | 0.0105 | 0.0138 | 38% |
| Ti–Ge | 2.781 | 2 | 0.0029 | 0.0035 | 0.0052 | 0.0072 | 0.0105 | 0.0138 | 35% |
| Ti–Ge | 2.783 | 2 | 0.0029 | 0.0035 | 0.0052 | 0.0072 | 0.0104 | 0.0138 | 35% |
| Ti–Ge | 2.791 | 4 | 0.0032 | 0.0044 | 0.0070 | 0.0100 | 0.0146 | 0.0193 | 37% |
| Ti–Ge | 2.792 | 4 | 0.0030 | 0.0035 | 0.0053 | 0.0073 | 0.0106 | 0.0140 | 34% |
| Ti–Ge | 2.800 | 2 | 0.0027 | 0.0035 | 0.0053 | 0.0074 | 0.0107 | 0.0141 | 40% |
| Ti–Ge | 2.863 | 2 | 0.0043 | 0.0080 | 0.0141 | 0.0207 | 0.0306 | 0.0406 | 26% |
| Ti–Ge | 2.868 | 4 | 0.0031 | 0.0038 | 0.0059 | 0.0083 | 0.0121 | 0.0160 | 32% |
| Ti–Ge | 2.912 | 2 | 0.0032 | 0.0040 | 0.0063 | 0.0089 | 0.0130 | 0.0171 | 27% |
| Ti–Ge | 2.915 | 2 | 0.0033 | 0.0046 | 0.0075 | 0.0107 | 0.0157 | 0.0208 | 28% |
| Ti–Ge | 3.004 | 4 | 0.0032 | 0.0041 | 0.0064 | 0.0091 | 0.0132 | 0.0175 | 22% |
| Ti–Ge | 3.018 | 2 | 0.0033 | 0.0043 | 0.0068 | 0.0097 | 0.0141 | 0.0186 | 21% |
| Ti–Ge | 3.290 | 2 | 0.0042 | 0.0066 | 0.0113 | 0.0165 | 0.0243 | 0.0322 | 6% |
| Ge–Ge | 2.411 | 2 | 0.0018 | 0.0019 | 0.0026 | 0.0035 | 0.0049 | 0.0064 | 71% |
| Ge–Ge | 2.447 | 2 | 0.0020 | 0.0022 | 0.0030 | 0.0041 | 0.0058 | 0.0076 | 72% |
| Ge–Ge | 2.499 | 4 | 0.0022 | 0.0025 | 0.0036 | 0.0049 | 0.0071 | 0.0093 | 67% |
| Ge–Ge | 2.510 | 2 | 0.0022 | 0.0026 | 0.0038 | 0.0052 | 0.0075 | 0.0098 | 66% |
| Ge–Ge | 2.519 | 2 | 0.0022 | 0.0026 | 0.0038 | 0.0053 | 0.0076 | 0.0100 | 60% |
| Ge–Ge | 2.548 | 2 | 0.0022 | 0.0025 | 0.0036 | 0.0049 | 0.0071 | 0.0093 | 57% |
| Ge–Ge | 2.552 | 2 | 0.0022 | 0.0025 | 0.0037 | 0.0051 | 0.0073 | 0.0096 | 57% |
| Ge–Ge | 2.572 | 2 | 0.0023 | 0.0026 | 0.0038 | 0.0053 | 0.0076 | 0.0100 | 54% |
| Ge–Ge | 2.610 | 4 | 0.0024 | 0.0027 | 0.0040 | 0.0056 | 0.0081 | 0.0107 | 49% |
| Ge–Ge | 2.618 | 4 | 0.0024 | 0.0028 | 0.0041 | 0.0057 | 0.0083 | 0.0109 | 47% |
| Ge–Ge | 2.621 | 4 | 0.0024 | 0.0028 | 0.0041 | 0.0058 | 0.0083 | 0.0110 | 48% |
| Ge–Ge | 2.710 | 1 | 0.0038 | 0.0059 | 0.0102 | 0.0148 | 0.0219 | 0.0290 | 52% |
| Ba–Ge | 3.155 | 4 | 0.0024 | 0.0034 | 0.0057 | 0.0082 | 0.0121 | 0.0161 | 53% |
| Ba–Ge | 3.262 | 4 | 0.0029 | 0.0047 | 0.0083 | 0.0120 | 0.0178 | 0.0236 | 50% |
| Ba–Ge | 3.391 | 4 | 0.0032 | 0.0060 | 0.0109 | 0.0159 | 0.0237 | 0.0314 | 43% |
| Ba–Ge | 3.398 | 4 | 0.0036 | 0.0073 | 0.0134 | 0.0198 | 0.0294 | 0.0391 | 40% |
| Ba–Ge | 3.401 | 4 | 0.0029 | 0.0048 | 0.0084 | 0.0122 | 0.0181 | 0.0240 | 34% |
| Ba–Ge | 3.514 | 4 | 0.0040 | 0.0089 | 0.0165 | 0.0244 | 0.0364 | 0.0484 | 44% |
| Ba–Ge | 3.634 | 2 | 0.0032 | 0.0057 | 0.0102 | 0.0150 | 0.0223 | 0.0296 | 15% |
| Ba–Ge | 3.809 | 2 | 0.0058 | 0.0164 | 0.0315 | 0.0469 | 0.0702 | 0.0935 | 2% |
| Ba–Ge | 3.957 | 2 | 0.0049 | 0.0129 | 0.0246 | 0.0366 | 0.0547 | 0.0728 | −3% |
| Ba–Ba | 3.676 | 2 | 0.0026 | 0.0046 | 0.0083 | 0.0122 | 0.0181 | 0.0240 | 30% |
| Ba–Ba | 3.715 | 2 | 0.0026 | 0.0047 | 0.0086 | 0.0126 | 0.0188 | 0.0249 | 31% |
| Ba–Ba | 3.715 | 1 | 0.0024 | 0.0042 | 0.0076 | 0.0111 | 0.0165 | 0.0219 | 29% |
| Ba–Ba | 3.858 | 1 | 0.0029 | 0.0059 | 0.0109 | 0.0162 | 0.0241 | 0.0320 | 25% |

Where a shell is narrow, a measurement sees its thermal σ² and the static variance of its lengths added together. By kind, and split at any gap of over 0.2 Å, these are:

| Pair | Contacts in the primitive cell | Mean length (Å) | Static variance (Å²) | Thermal σ² at 20 K (Å²) | At 300 K | Range of lengths (Å) | Range of σ² at 300 K |
| --- | --- | --- | --- | --- | --- | --- | --- |
| Ti–Ge from 2.56 Å | 100 | 2.739 | 0.0110 | 0.0028 | 0.0070 | 2.556 to 3.018 | 0.0045 to 0.0207 |
| Ti–Ge from 3.29 Å | 2 | 3.290 | 0.0000 | 0.0042 | 0.0165 | 3.290 to 3.290 | 0.0165 to 0.0165 |
| Ge–Ge | 31 | 2.555 | 0.0050 | 0.0023 | 0.0055 | 2.411 to 2.710 | 0.0035 to 0.0148 |
| Ba–Ge | 30 | 3.443 | 0.0459 | 0.0035 | 0.0189 | 3.155 to 3.957 | 0.0082 to 0.0469 |
| Ba–Ba | 6 | 3.726 | 0.0038 | 0.0026 | 0.0128 | 3.676 to 3.858 | 0.0111 to 0.0162 |

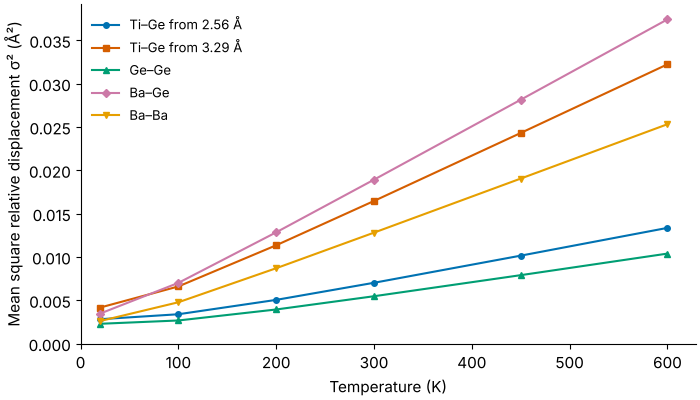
The mean σ² of each kind of near contact in S4. A stiff bond has a small value that rises slowly.

#### Pair distribution

Every pair within 13.5 Å adds a Gaussian of variance σ² at its distance. With ρᵢⱼ(r) the pairs of two elements per Å and per atom, each counted from both of its atoms, ρ the atoms per Å³ and w an element's weight, G(r) = Σ wᵢ·wⱼ·ρᵢⱼ(r)/(⟨w⟩²·r) − 4πr·ρ. Here ρ = 1/18.519. For X-rays w is taken as the atomic number, and for neutrons it is the natural element's scattering length in pymatgen's table. That length is negative for Ti, whose pairs with the other elements give negative peaks. At 300 K, in 1/Å²:

| r (Å) | X-rays | neutrons |
| --- | --- | --- |
| 1.20 | −0.81 | −0.81 |
| 1.30 | −0.88 | −0.88 |
| 1.40 | −0.95 | −0.95 |
| 1.50 | −1.02 | −1.02 |
| 1.60 | −1.09 | −1.09 |
| 1.70 | −1.15 | −1.15 |
| 1.80 | −1.22 | −1.22 |
| 1.90 | −1.29 | −1.29 |
| 2.00 | −1.36 | −1.36 |
| 2.10 | −1.42 | −1.42 |
| 2.20 | −1.49 | −1.49 |
| 2.30 | −1.47 | −1.26 |
| 2.40 | −0.62 | 1.43 |
| 2.50 | 1.23 | 4.32 |
| 2.60 | 3.66 | −0.08 |
| 2.70 | 3.85 | −8.43 |
| 2.80 | 1.33 | −7.69 |
| 2.90 | −0.59 | −4.54 |
| 3.00 | −1.16 | −2.94 |
| 3.10 | −0.69 | −0.51 |
| 3.20 | 0.50 | 3.03 |
| 3.30 | 1.19 | 4.42 |
| 3.40 | 0.73 | 2.92 |
| 3.50 | 0.06 | 1.74 |
| 3.60 | 0.99 | 4.49 |
| 3.70 | 2.07 | 7.45 |
| 3.80 | 0.47 | 3.99 |
| 3.90 | −1.05 | 0.99 |
| 4.00 | −1.37 | 0.66 |
| 4.10 | −1.69 | −0.11 |
| 4.20 | −2.00 | −1.00 |
| 4.30 | −1.77 | −0.94 |
| 4.40 | −0.68 | −0.49 |
| 4.50 | 0.79 | −2.37 |
| 4.60 | 1.46 | −6.76 |
| 4.70 | 0.60 | −7.45 |
| 4.80 | −0.23 | −2.53 |
| 4.90 | 0.19 | 3.93 |
| 5.00 | 0.27 | 6.06 |
| 5.10 | 0.06 | 5.47 |
| 5.20 | 0.80 | 6.55 |
| 5.30 | 0.16 | 4.04 |
| 5.40 | −1.29 | −0.18 |
| 5.50 | −1.63 | −1.61 |
| 5.60 | −1.48 | −1.43 |
| 5.70 | −0.24 | −0.74 |
| 5.80 | 2.51 | −2.19 |
| 5.90 | 3.53 | −5.90 |
| 6.00 | 1.93 | −5.37 |
| 6.10 | 0.81 | −0.93 |
| 6.20 | 0.33 | 2.14 |
| 6.30 | −0.56 | 1.67 |
| 6.40 | −1.40 | 0.20 |
| 6.50 | −1.71 | −0.06 |
| 6.60 | −1.74 | −0.22 |
| 6.70 | −1.80 | −1.11 |
| 6.80 | −1.29 | −0.87 |
| 6.90 | −0.11 | −1.18 |
| 7.00 | 0.68 | −3.02 |
| 7.10 | 0.92 | −0.48 |
| 7.20 | 0.87 | 4.84 |
| 7.30 | 0.58 | 6.98 |
| 7.40 | 0.26 | 4.98 |
| 7.50 | −0.69 | −0.05 |
| 7.60 | −1.49 | −4.02 |
| 7.70 | −1.12 | −4.96 |
| 7.80 | 0.89 | −4.91 |
| 7.90 | 2.45 | −4.21 |
| 8.00 | 1.69 | −0.07 |

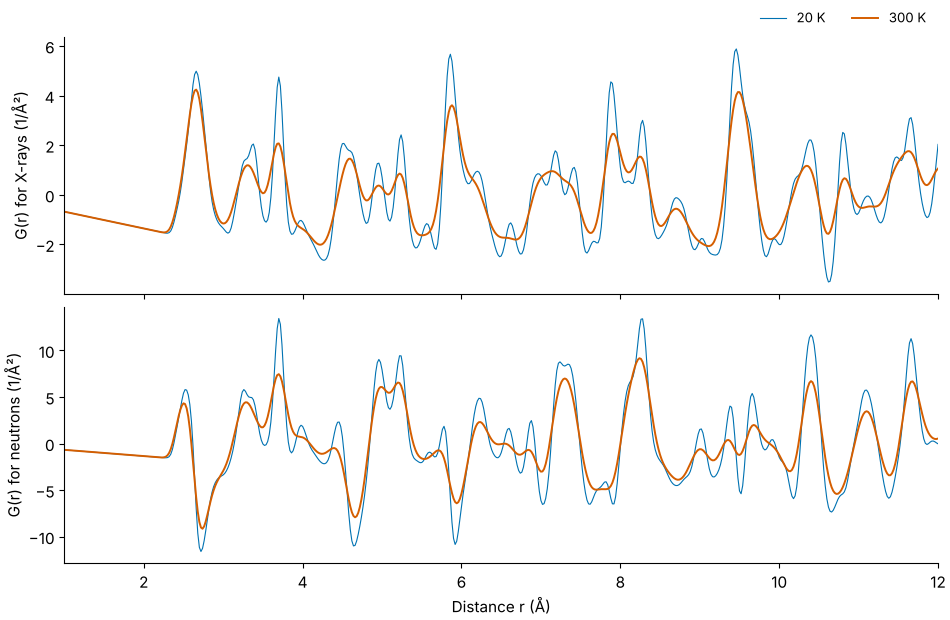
The reduced pair distribution function of S4 at 20 and 300 K, weighted for X-rays and for neutrons. The peaks' widths come from harmonic vibration alone, with no instrument's blur.

#### Kinetic energies and isotopes

An atom's kinetic energy K is half of its share of every mode's energy, and its mean force constant is its mass times its mean square angular frequency. K exceeds the classical 3kT/2 by an amount that, when hot, goes as the force constant over the mass, so among one element's sites the stiffest draws the heavy isotopes most. Modes too soft to count elsewhere are given their classical energy here. For a nominal isotope one unit heavier than the element's mean mass m, whether or not it has one, ln β = (K/kT − 3/2)/(m + 1), to first order in the mass. For the first site below at 300 K that is (42.101/25.852 − 1.5)/(47.87 + 1) = 2.63×10⁻³. Between two phases at equilibrium the difference of their 1000 ln β is the vibrational part of the fractionation, per thousand. In the heaviest elements the nucleus's size matters more.

| Element | Atoms | Nearest neighbour (Å) | K at 20 K (meV) | K at 300 K | K at 600 K | Force constant (N/m) | 1000 ln β at 300 K | At 600 K |
| --- | --- | --- | --- | --- | --- | --- | --- | --- |
| Ti | 2 | 2.712 | 19.322 | 42.101 | 79.242 | 129 | 2.63 | 0.67 |
| Ti | 2 | 2.567 | 20.370 | 42.537 | 79.468 | 146 | 2.98 | 0.76 |
| Ti | 2 | 2.561 | 19.232 | 42.166 | 79.278 | 131 | 2.68 | 0.68 |
| Ti | 2 | 2.676 | 20.292 | 42.418 | 79.405 | 141 | 2.88 | 0.73 |
| Ti | 1 | 2.692 | 22.136 | 43.119 | 79.768 | 169 | 3.44 | 0.88 |
| Ti | 1 | 2.622 | 19.685 | 42.272 | 79.331 | 135 | 2.77 | 0.70 |
| Ti | 1 | 2.556 | 19.337 | 42.256 | 79.325 | 135 | 2.75 | 0.70 |
| Ti | 1 | 2.688 | 20.254 | 42.403 | 79.398 | 141 | 2.87 | 0.73 |
| Ge | 2 | 2.499 | 15.055 | 40.975 | 78.669 | 129 | 1.15 | 0.29 |
| Ge | 2 | 2.548 | 16.710 | 41.473 | 78.924 | 158 | 1.42 | 0.36 |
| Ge | 2 | 2.411 | 14.795 | 40.954 | 78.659 | 128 | 1.14 | 0.29 |
| Ge | 2 | 2.499 | 13.525 | 40.580 | 78.467 | 105 | 0.95 | 0.24 |
| Ge | 2 | 2.411 | 16.972 | 41.678 | 79.032 | 171 | 1.52 | 0.39 |
| Ge | 2 | 2.552 | 16.098 | 41.209 | 78.788 | 142 | 1.28 | 0.32 |
| Ge | 2 | 2.610 | 15.411 | 40.964 | 78.661 | 128 | 1.15 | 0.29 |
| Ge | 2 | 2.610 | 15.434 | 40.969 | 78.664 | 128 | 1.15 | 0.29 |
| Ge | 1 | 2.519 | 16.262 | 41.350 | 78.861 | 151 | 1.35 | 0.34 |
| Ge | 1 | 2.548 | 16.038 | 41.197 | 78.782 | 142 | 1.27 | 0.32 |
| Ge | 1 | 2.618 | 15.704 | 41.041 | 78.700 | 132 | 1.19 | 0.30 |
| Ge | 1 | 2.447 | 15.500 | 41.157 | 78.763 | 140 | 1.25 | 0.32 |
| Ge | 1 | 2.552 | 16.866 | 41.539 | 78.958 | 162 | 1.45 | 0.37 |
| Ge | 1 | 2.510 | 11.915 | 40.259 | 78.304 | 86 | 0.78 | 0.20 |
| Ge | 1 | 2.447 | 14.421 | 40.864 | 78.613 | 122 | 1.10 | 0.28 |
| Ge | 1 | 2.621 | 15.213 | 40.904 | 78.630 | 124 | 1.12 | 0.28 |
| Ba | 2 | 3.262 | 7.469 | 39.328 | 77.832 | 60 | 0.15 | 0.04 |
| Ba | 1 | 3.155 | 9.135 | 39.586 | 77.962 | 89 | 0.23 | 0.06 |

### Limits

The motion is harmonic, so the peaks are symmetric. These values have no error bar of their own.

## Optical properties of BaTi4Ge8 in polymorph S4

It is one ordered structure, in space group Amm2.

#### Set-up

The cell has 39 atoms, and these vectors in Å, which fix the axes x, y and z and all fractional coordinates: a₁ = (0.0000, -3.6983, 0.0000); a₂ = (11.0162, 0.0000, 0.0000); a₃ = (0.0000, 1.8492, 17.6846). The ground state is that of r²SCAN+rVV10 in VASP, at 600 eV on a 9×3×2 mesh, with 510 valence electrons.

```
       N       E                     dE             d eps       ncg     rms          rms(c)
DAV:   1    -0.610803991283E+03   -0.61080E+03   -0.24465E+01 18856   0.368E+01    0.219E+01
DAV:   2    -0.700997073346E+03   -0.90193E+02   -0.28297E+02 19504   0.137E+02    0.523E+01
DAV:   3    -0.615109850405E+03    0.85887E+02   -0.10124E+02 20072   0.648E+01    0.224E+01
DAV:   4    -0.607319361692E+03    0.77905E+01   -0.31244E+01 21200   0.357E+01    0.131E+01
DAV:   5    -0.605245851935E+03    0.20735E+01   -0.82849E+00 20032   0.147E+01    0.102E+01
DAV:   6    -0.603427658348E+03    0.18182E+01   -0.34923E+00 18488   0.890E+00    0.754E+00
DAV:   7    -0.602459113157E+03    0.96855E+00   -0.34419E+00 19864   0.764E+00    0.410E+00
DAV:   8    -0.602420391524E+03    0.38722E-01   -0.29902E+00 19864   0.814E+00    0.159E+00
DAV:   9    -0.602521626524E+03   -0.10123E+00   -0.97204E-01 21440   0.475E+00    0.143E+00
DAV:  10    -0.602537088328E+03   -0.15462E-01   -0.18520E-01 17992   0.263E+00    0.105E+00
DAV:  11    -0.602579945714E+03   -0.42857E-01   -0.15628E-01 19872   0.315E+00    0.131E+00
DAV:  12    -0.602579090612E+03    0.85510E-03   -0.80160E-02 20624   0.273E+00    0.132E+00
DAV:  13    -0.602547784013E+03    0.31307E-01   -0.75444E-02 21664   0.150E+00    0.343E-01
DAV:  14    -0.602550872820E+03   -0.30888E-02   -0.26235E-02 20016   0.942E-01    0.269E-01
DAV:  15    -0.602551150818E+03   -0.27800E-03   -0.11924E-02 21576   0.571E-01    0.127E-01
DAV:  16    -0.602551689661E+03   -0.53884E-03   -0.59802E-03 20960   0.383E-01    0.957E-02
DAV:  17    -0.602551730827E+03   -0.41166E-04   -0.15388E-03 19328   0.246E-01    0.405E-02
DAV:  18    -0.602551790329E+03   -0.59502E-04   -0.57690E-04 17256   0.166E-01    0.462E-02
DAV:  19    -0.602551775296E+03    0.15033E-04   -0.22408E-04 15080   0.964E-02    0.232E-02
DAV:  20    -0.602551786634E+03   -0.11338E-04   -0.84491E-05 10592   0.625E-02
   1 F= -.60255179E+03 E0= -.60251847E+03  d E =-.666365E-01
```

Its density was then held while many empty bands were found on other meshes. ε₂ is the sum of the squared dipoles of all the vertical transitions at each energy, broadened by Gaussians of 0.2 eV, and ε₁ follows from it by the Kramers–Kronig relation. This treats electrons and holes as independent, so it has no excitons, no local fields and no transitions that need a phonon. These are the optical run's main settings.

```
ENCUT = 600
NBANDS = 462
ISMEAR = 0
SIGMA = 0.2
METAGGA = R2SCAN
LUSE_VDW = True
BPARAM = 11.95
CPARAM = 0.0093
ICHARG = 11
LOPTICS = True
OMEGAMAX = 120
NEDOS = 12001
CSHIFT = 0.01
```

#### Convergence

Bands cross the Fermi level, so there is no gap, and the free electrons screen light with a plasma energy ωp, which their velocities at the Fermi level set. The run has no spin. Magnetic order or a larger cell, which it doesn't allow, could open a gap. A run is complete up to its top band's lowest level, measured from the Fermi level, and VASP rounds the number of bands up to suit its processors.

On the 6×2×2 mesh VASP gives this tensor of ωp², in eV²:

```
 plasma frequency squared (from intraband transitions)
       0.000       0.000       0.000
       0.000       9.393      -0.000
       0.000      -0.000       0.502
```

On the 7×2×2 mesh VASP gives this tensor of ωp², in eV²:

```
 plasma frequency squared (from intraband transitions)
       0.000       0.000       0.000
       0.000      12.248      -0.000
       0.000      -0.000       0.348
```

On the 7×3×2 mesh VASP gives this tensor of ωp², in eV²:

```
 plasma frequency squared (from intraband transitions)
       5.022       0.000       0.000
       0.000       8.820      -0.000
       0.000      -0.000       0.367
```

| Mesh | Distinct points | Bands | Complete to (eV) | ωp² along x (eV²) | Along y | Along z |
| --- | --- | --- | --- | --- | --- | --- |
| 6×2×2 | 14 | 464 | 15.75 | 0.00 | 9.39 | 0.50 |
| 7×2×2 | 16 | 464 | 15.74 | 0.00 | 12.25 | 0.35 |
| 7×3×2 | 16 | 464 | 15.74 | 5.02 | 8.82 | 0.37 |

A metal's sums are rough, so the meshes are averaged. The free electrons add −ωp² / (ω (ω + iγ)) to the tensor, with an assumed damping γ of 0.1 eV. VASP's mean ωp² is 4.078 eV², whose root is 2.02 eV. That is rough, and its filling is smeared by 0.2 eV. The calculation of the carriers, which interpolates the bands to a far denser mesh, gave principal plasma energies of 0.648, 1.689 and 2.571 eV. Those are used from here on, along their own axes: 0.648 eV along (0.00, 0.00, 1.00), 1.689 eV along (1.00, 0.00, 0.00) and 2.571 eV along (0.00, 1.00, 0.00).

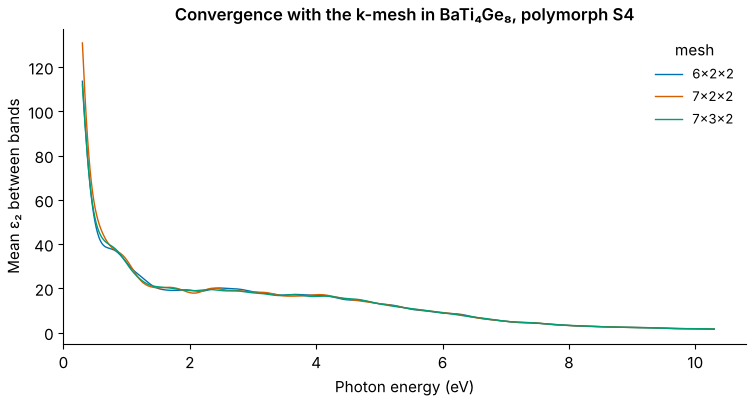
The mean ε₂ of transitions between bands on each k-mesh, as calculated, with no shift and no further smoothing.

#### The spectrum

 These are rows of VASP's imaginary part, every 0.1 eV and then every 0.5, on the 7×3×2 mesh, which has only the transitions between bands.

```
  frequency dependent IMAGINARY DIELECTRIC FUNCTION (independent particle, no local field effects) density-density
     E(ev)      X         Y         Z
    0.100000  230.307663   61.195246   47.782176
    0.200000  279.624459   83.997712   70.304019
    0.300000  193.030691   75.671643   66.984730
    0.400000  102.459573   61.654729   54.537920
    0.500000   58.419473   52.478810   44.126346
    0.600000   46.772538   46.367910   36.957681
    0.700000   47.477283   41.290176   32.027956
    0.800000   49.021050   37.375860   28.688552
    0.900000   45.443954   34.229588   26.422539
    1.000000   37.609828   31.237084   24.895797
    1.100000   30.365069   28.280683   23.624340
    1.200000   25.865471   25.260762   22.372828
    1.300000   23.069787   22.466109   21.633674
    1.400000   21.133539   20.563044   21.758120
    1.500000   20.015576   19.819395   22.216536
    1.600000   19.490860   19.859450   22.019804
    1.700000   19.326692   20.069460   20.780589
    1.800000   19.427412   20.083806   19.303869
    1.900000   19.308971   19.895287   18.552709
    2.000000   18.582346   19.691595   18.667691
    2.100000   17.817228   19.716786   19.330523
    2.200000   17.640623   20.054023   20.031018
    2.300000   17.688826   20.458331   20.232996
    2.400000   17.451532   20.556739   19.852747
    2.500000   17.205148   20.443773   19.203216
    2.600000   17.340530   20.642058   18.493218
    2.700000   17.563718   21.162002   17.807480
    2.800000   17.401615   21.205947   17.460009
    2.900000   16.958242   20.217970   17.726904
    3.000000   16.697740   18.800279   18.306605
    3.100000   16.690578   17.836609   18.617214
    3.200000   16.639510   17.259621   18.378861
    3.300000   16.490197   16.688580   17.806815
    3.400000   16.451369   16.335465   17.411342
    3.500000   16.648178   16.502166   17.382531
    3.600000   16.881778   17.026304   17.298059
    3.700000   16.819832   17.427258   16.789082
    3.800000   16.423494   17.330827   16.232452
    3.900000   15.969640   16.811455   16.276031
    4.000000   15.753607   16.198592   17.023949
    4.100000   15.756885   15.676516   17.914557
    4.200000   15.753984   15.198380   18.213159
    4.300000   15.612039   14.665116   17.825623
    4.400000   15.316206   14.179419   17.330061
    4.500000   15.054326   13.865485   17.107230
    4.600000   15.037718   13.513127   16.936281
    4.700000   15.107031   12.899863   16.449224
    4.800000   14.865449   12.213286   15.649577
    4.900000   14.179758   11.729683   14.822896
    5.000000   13.322498   11.453841   14.131986
    5.100000   12.615951   11.240321   13.496878
    5.200000   12.146933   10.978511   12.839383
    5.300000   11.802053   10.650122   12.262201
    5.400000   11.423376   10.306370   11.846572
    5.500000   10.988744   10.011847   11.494026
    5.600000   10.559096    9.771216   11.130887
    5.700000   10.101268    9.480809   10.780305
    5.800000    9.615645    9.077861   10.401071
    5.900000    9.226200    8.652145    9.976751
    6.000000    8.924495    8.256748    9.623950
    6.100000    8.514714    7.827157    9.375639
    6.200000    7.967863    7.350650    9.071983
    6.300000    7.508547    6.897490    8.604735
    6.400000    7.275554    6.503456    8.068267
    6.500000    7.169631    6.152269    7.587344
    6.600000    6.986014    5.803177    7.154581
    6.700000    6.617568    5.404809    6.708473
    6.800000    6.185294    4.982070    6.246692
    6.900000    5.824501    4.636902    5.804518
    7.000000    5.476940    4.420019    5.435546
    7.100000    5.109506    4.320862    5.177936
    7.200000    4.833423    4.317873    4.978401
    7.300000    4.680291    4.369097    4.750421
    7.400000    4.524372    4.397179    4.486775
    7.500000    4.265039    4.315120    4.223776
    7.600000    3.963598    4.102506    3.961662
    7.700000    3.738259    3.847228    3.683088
    7.800000    3.589850    3.674783    3.396453
    7.900000    3.454125    3.589556    3.134339
    8.000000    3.339708    3.481800    2.931416
    8.100000    3.266035    3.335301    2.796079
    8.200000    3.167540    3.217282    2.698677
    8.300000    2.991507    3.113414    2.608588
    8.400000    2.784759    2.987602    2.527755
    8.500000    2.612869    2.864902    2.463820
    8.600000    2.481269    2.758427    2.409566
    8.700000    2.366256    2.671250    2.368255
    8.800000    2.254859    2.629665    2.345142
    8.900000    2.147942    2.633042    2.313513
    9.000000    2.055605    2.645761    2.250041
    9.100000    1.977187    2.626849    2.182193
    9.200000    1.906505    2.537964    2.136738
    9.300000    1.852548    2.371668    2.093145
    9.400000    1.822120    2.171575    2.031616
    9.500000    1.811898    1.998998    1.958920
    9.600000    1.813455    1.885041    1.888534
    9.700000    1.799570    1.818217    1.837193
    9.800000    1.751616    1.787419    1.815921
    9.900000    1.689551    1.804547    1.814993
   10.000000    1.622509    1.859326    1.805845
   10.100000    1.536147    1.909221    1.764643
   10.200000    1.446193    1.924918    1.694071
   10.300000    1.384584    1.889920    1.611988
   10.500000    1.311551    1.677744    1.444003
   11.000000    1.135726    1.567271    1.283093
   11.500000    1.039161    1.200416    1.075874
   12.000000    0.826609    0.909407    0.877080
   12.500000    0.749687    0.791969    0.697691
   13.000000    0.578086    0.649328    0.612414
   13.500000    0.512828    0.594584    0.539516
   14.000000    0.574599    0.713904    0.455131
   14.500000    0.752401    0.811756    0.398292
   15.000000    0.878674    0.785414    0.433849
   15.500000    0.627286    0.753049    0.484121
```

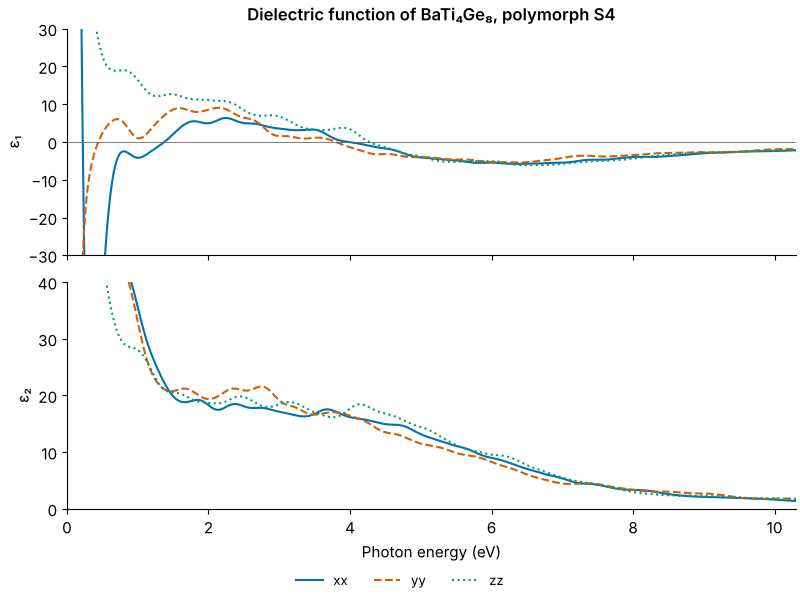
The real (top) and imaginary (bottom) diagonal parts of the dielectric tensor from independent transitions in r²SCAN+rVV10, with the free electrons' term. It is drawn from 0.1 eV, with the scales cut.

The table gives the tensor that results, in the axes above, each value as a mean over 0.02 eV. The complex index is n + ik = √ε, the absorption coefficient is α = 4πk/λ, and the reflectance face on is |(√ε − 1)/(√ε + 1)|². In the table n, k and α are those of the mean of the tensor's diagonal, and R is the mean over its three principal polarisations.

| Energy (eV) | ε₁ xx | ε₁ yy | ε₁ zz | ε₂ xx | ε₂ yy | ε₂ zz | n | k | α (1/µm) | R (%) |
| --- | --- | --- | --- | --- | --- | --- | --- | --- | --- | --- |
| 0.2 | 40.24 | -42.87 | 71.39 | 372.73 | 145.56 | 61.21 | 10.427 | 9.263 | 18.78 | 78.7 |
| 0.3 | -76.45 | -11.07 | 48.78 | 229.15 | 97.77 | 62.34 | 7.664 | 8.465 | 25.74 | 76.4 |
| 0.4 | -75.88 | -2.23 | 31.72 | 112.32 | 74.06 | 54.68 | 5.760 | 6.975 | 28.28 | 74.1 |
| 0.5 | -41.30 | 2.30 | 22.77 | 61.07 | 59.88 | 44.83 | 5.006 | 5.520 | 27.97 | 70.5 |
| 0.6 | -16.22 | 4.91 | 19.42 | 46.76 | 51.24 | 36.78 | 4.884 | 4.599 | 27.97 | 65.8 |
| 0.7 | -5.07 | 6.04 | 18.85 | 44.40 | 46.05 | 31.63 | 4.890 | 4.160 | 29.52 | 62.7 |
| 0.8 | -2.48 | 5.17 | 18.97 | 43.35 | 42.69 | 29.19 | 4.812 | 3.991 | 32.36 | 61.6 |
| 0.9 | -3.36 | 2.66 | 18.33 | 40.37 | 38.69 | 28.49 | 4.594 | 3.902 | 35.60 | 61.0 |
| 1.0 | -4.19 | 0.99 | 16.42 | 35.60 | 33.05 | 28.04 | 4.297 | 3.750 | 38.01 | 60.0 |
| 1.1 | -3.61 | 1.67 | 14.05 | 30.77 | 27.59 | 26.62 | 4.040 | 3.505 | 39.08 | 57.9 |
| 1.2 | -2.31 | 3.69 | 12.45 | 27.07 | 23.93 | 24.29 | 3.881 | 3.233 | 39.32 | 55.4 |
| 1.3 | -1.06 | 5.72 | 12.13 | 24.16 | 21.92 | 22.06 | 3.807 | 2.983 | 39.30 | 53.2 |
| 1.4 | 0.35 | 7.39 | 12.53 | 21.67 | 20.94 | 20.82 | 3.805 | 2.778 | 39.43 | 51.4 |
| 1.5 | 2.07 | 8.58 | 12.65 | 19.86 | 20.77 | 20.52 | 3.846 | 2.650 | 40.29 | 50.2 |
| 1.6 | 3.77 | 8.95 | 12.13 | 18.95 | 21.10 | 20.33 | 3.876 | 2.596 | 42.10 | 49.6 |
| 1.7 | 5.04 | 8.50 | 11.53 | 18.84 | 21.15 | 19.75 | 3.870 | 2.573 | 44.33 | 49.2 |
| 1.8 | 5.49 | 8.00 | 11.32 | 19.15 | 20.53 | 19.12 | 3.843 | 2.550 | 46.52 | 48.9 |
| 1.9 | 5.16 | 8.07 | 11.25 | 19.09 | 19.72 | 18.81 | 3.810 | 2.521 | 48.55 | 48.6 |
| 2.0 | 4.94 | 8.56 | 11.08 | 18.28 | 19.36 | 18.68 | 3.787 | 2.479 | 50.26 | 48.1 |
| 2.1 | 5.52 | 9.00 | 10.92 | 17.52 | 19.63 | 18.58 | 3.801 | 2.444 | 52.01 | 47.8 |
| 2.2 | 6.25 | 8.96 | 10.86 | 17.66 | 20.38 | 18.73 | 3.841 | 2.463 | 54.92 | 48.0 |
| 2.3 | 6.21 | 8.19 | 10.53 | 18.29 | 21.08 | 19.25 | 3.843 | 2.542 | 59.26 | 48.7 |
| 2.4 | 5.51 | 7.10 | 9.64 | 18.47 | 21.17 | 19.75 | 3.779 | 2.619 | 63.72 | 49.2 |
| 2.5 | 5.01 | 6.42 | 8.43 | 18.08 | 20.88 | 19.73 | 3.693 | 2.649 | 67.12 | 49.2 |
| 2.6 | 4.91 | 6.03 | 7.45 | 17.79 | 20.99 | 19.17 | 3.633 | 2.658 | 70.05 | 49.1 |
| 2.7 | 4.70 | 5.11 | 6.98 | 17.81 | 21.47 | 18.44 | 3.580 | 2.687 | 73.54 | 49.2 |
| 2.8 | 4.22 | 3.50 | 6.97 | 17.73 | 21.43 | 17.97 | 3.504 | 2.717 | 77.12 | 49.3 |
| 2.9 | 3.80 | 2.08 | 7.04 | 17.42 | 20.42 | 18.03 | 3.422 | 2.721 | 79.98 | 49.3 |
| 3.0 | 3.54 | 1.56 | 6.74 | 17.12 | 19.13 | 18.45 | 3.362 | 2.712 | 82.46 | 49.2 |
| 3.1 | 3.31 | 1.54 | 5.96 | 16.86 | 18.39 | 18.80 | 3.315 | 2.717 | 85.38 | 49.2 |
| 3.2 | 3.14 | 1.29 | 4.93 | 16.57 | 18.02 | 18.75 | 3.254 | 2.732 | 88.62 | 49.2 |
| 3.3 | 3.12 | 0.93 | 4.02 | 16.34 | 17.44 | 18.27 | 3.182 | 2.726 | 91.18 | 49.0 |
| 3.4 | 3.25 | 0.92 | 3.48 | 16.34 | 16.81 | 17.59 | 3.135 | 2.697 | 92.95 | 48.6 |
| 3.5 | 3.25 | 1.13 | 3.25 | 16.75 | 16.60 | 17.02 | 3.125 | 2.687 | 95.31 | 48.5 |
| 3.6 | 2.70 | 1.09 | 3.14 | 17.35 | 16.77 | 16.58 | 3.112 | 2.716 | 99.09 | 48.8 |
| 3.7 | 1.67 | 0.66 | 3.22 | 17.53 | 16.99 | 16.22 | 3.071 | 2.754 | 103.26 | 49.2 |
| 3.8 | 0.74 | -0.01 | 3.54 | 17.13 | 17.03 | 16.19 | 3.022 | 2.776 | 106.94 | 49.5 |
| 3.9 | 0.22 | -0.74 | 3.76 | 16.57 | 16.82 | 16.75 | 2.985 | 2.799 | 110.63 | 49.9 |
| 4.0 | -0.06 | -1.40 | 3.36 | 16.17 | 16.44 | 17.69 | 2.951 | 2.841 | 115.18 | 50.4 |
| 4.1 | -0.34 | -1.98 | 2.20 | 15.95 | 16.02 | 18.37 | 2.893 | 2.900 | 120.50 | 51.1 |
| 4.2 | -0.72 | -2.58 | 0.79 | 15.75 | 15.52 | 18.31 | 2.803 | 2.948 | 125.50 | 51.8 |
| 4.3 | -1.13 | -3.09 | -0.26 | 15.50 | 14.80 | 17.72 | 2.700 | 2.964 | 129.18 | 52.1 |
| 4.4 | -1.48 | -3.27 | -0.87 | 15.19 | 14.01 | 17.15 | 2.616 | 2.953 | 131.68 | 52.2 |
| 4.5 | -1.75 | -3.22 | -1.38 | 14.94 | 13.49 | 16.78 | 2.559 | 2.944 | 134.26 | 52.1 |
| 4.6 | -2.06 | -3.29 | -1.99 | 14.84 | 13.26 | 16.44 | 2.510 | 2.958 | 137.89 | 52.4 |
| 4.7 | -2.60 | -3.61 | -2.65 | 14.76 | 12.97 | 15.97 | 2.440 | 2.984 | 142.17 | 53.0 |
| 4.8 | -3.30 | -3.92 | -3.16 | 14.41 | 12.48 | 15.36 | 2.350 | 2.997 | 145.81 | 53.5 |
| 4.9 | -3.83 | -4.04 | -3.50 | 13.79 | 11.92 | 14.81 | 2.263 | 2.985 | 148.24 | 53.8 |
| 5.0 | -4.10 | -4.02 | -3.84 | 13.16 | 11.50 | 14.41 | 2.195 | 2.967 | 150.38 | 53.9 |
| 5.1 | -4.26 | -4.04 | -4.35 | 12.67 | 11.24 | 13.99 | 2.133 | 2.961 | 153.05 | 54.1 |
| 5.2 | -4.43 | -4.19 | -4.85 | 12.25 | 11.02 | 13.35 | 2.063 | 2.958 | 155.88 | 54.4 |
| 5.3 | -4.61 | -4.42 | -5.15 | 11.85 | 10.71 | 12.58 | 1.988 | 2.946 | 158.25 | 54.8 |
| 5.4 | -4.77 | -4.61 | -5.26 | 11.44 | 10.29 | 11.86 | 1.915 | 2.924 | 160.01 | 55.0 |
| 5.5 | -4.90 | -4.67 | -5.25 | 11.08 | 9.85 | 11.21 | 1.852 | 2.893 | 161.27 | 55.1 |
| 5.6 | -5.11 | -4.64 | -5.14 | 10.77 | 9.54 | 10.71 | 1.804 | 2.867 | 162.70 | 55.1 |
| 5.7 | -5.39 | -4.72 | -5.05 | 10.33 | 9.36 | 10.37 | 1.757 | 2.853 | 164.83 | 55.3 |
| 5.8 | -5.54 | -4.96 | -5.06 | 9.77 | 9.13 | 10.09 | 1.700 | 2.842 | 167.05 | 55.7 |
| 5.9 | -5.50 | -5.20 | -5.09 | 9.29 | 8.73 | 9.78 | 1.642 | 2.821 | 168.71 | 56.1 |
| 6.0 | -5.47 | -5.32 | -5.08 | 8.98 | 8.25 | 9.54 | 1.594 | 2.799 | 170.20 | 56.3 |
| 6.1 | -5.57 | -5.36 | -5.17 | 8.70 | 7.81 | 9.43 | 1.551 | 2.788 | 172.35 | 56.6 |
| 6.2 | -5.72 | -5.39 | -5.48 | 8.32 | 7.42 | 9.28 | 1.497 | 2.787 | 175.13 | 57.3 |
| 6.3 | -5.80 | -5.44 | -5.88 | 7.88 | 7.01 | 8.90 | 1.425 | 2.782 | 177.62 | 58.2 |
| 6.4 | -5.81 | -5.45 | -6.14 | 7.44 | 6.54 | 8.30 | 1.346 | 2.759 | 178.95 | 59.0 |
| 6.5 | -5.77 | -5.36 | -6.18 | 7.04 | 6.05 | 7.70 | 1.274 | 2.719 | 179.11 | 59.5 |
| 6.6 | -5.72 | -5.17 | -6.14 | 6.67 | 5.63 | 7.20 | 1.215 | 2.675 | 178.91 | 59.7 |
| 6.7 | -5.66 | -4.97 | -6.10 | 6.30 | 5.29 | 6.77 | 1.163 | 2.632 | 178.74 | 59.9 |
| 6.8 | -5.56 | -4.78 | -6.05 | 5.97 | 4.98 | 6.33 | 1.112 | 2.588 | 178.40 | 60.1 |
| 6.9 | -5.50 | -4.54 | -5.95 | 5.69 | 4.68 | 5.88 | 1.065 | 2.542 | 177.80 | 60.2 |
| 7.0 | -5.48 | -4.24 | -5.79 | 5.35 | 4.46 | 5.48 | 1.022 | 2.493 | 176.85 | 60.1 |
| 7.1 | -5.37 | -3.93 | -5.60 | 4.93 | 4.37 | 5.14 | 0.987 | 2.437 | 175.37 | 59.8 |
| 7.2 | -5.10 | -3.71 | -5.41 | 4.59 | 4.39 | 4.88 | 0.970 | 2.383 | 173.93 | 59.2 |
| 7.3 | -4.82 | -3.63 | -5.28 | 4.45 | 4.46 | 4.66 | 0.963 | 2.347 | 173.62 | 58.6 |
| 7.4 | -4.71 | -3.69 | -5.16 | 4.39 | 4.48 | 4.42 | 0.951 | 2.329 | 174.68 | 58.6 |
| 7.5 | -4.71 | -3.80 | -5.05 | 4.24 | 4.35 | 4.20 | 0.920 | 2.317 | 176.11 | 59.2 |
| 7.6 | -4.68 | -3.85 | -4.95 | 3.97 | 4.11 | 3.98 | 0.877 | 2.294 | 176.70 | 60.0 |
| 7.7 | -4.53 | -3.79 | -4.87 | 3.70 | 3.86 | 3.74 | 0.835 | 2.257 | 176.17 | 60.5 |
| 7.8 | -4.34 | -3.69 | -4.77 | 3.50 | 3.67 | 3.47 | 0.801 | 2.214 | 175.07 | 60.6 |
| 7.9 | -4.14 | -3.60 | -4.61 | 3.37 | 3.51 | 3.19 | 0.773 | 2.171 | 173.84 | 60.6 |
| 8.0 | -3.99 | -3.50 | -4.40 | 3.32 | 3.32 | 2.95 | 0.751 | 2.128 | 172.51 | 60.4 |
| 8.1 | -3.93 | -3.34 | -4.17 | 3.29 | 3.16 | 2.76 | 0.736 | 2.086 | 171.28 | 60.0 |
| 8.2 | -3.95 | -3.16 | -3.95 | 3.19 | 3.07 | 2.63 | 0.722 | 2.051 | 170.43 | 59.7 |
| 8.3 | -3.95 | -3.02 | -3.75 | 3.00 | 3.04 | 2.52 | 0.708 | 2.018 | 169.75 | 59.5 |
| 8.4 | -3.88 | -2.94 | -3.56 | 2.77 | 3.04 | 2.44 | 0.693 | 1.985 | 168.97 | 59.3 |
| 8.5 | -3.74 | -2.91 | -3.39 | 2.58 | 3.01 | 2.37 | 0.679 | 1.952 | 168.14 | 59.1 |
| 8.6 | -3.59 | -2.90 | -3.22 | 2.42 | 2.94 | 2.32 | 0.667 | 1.919 | 167.27 | 58.9 |
| 8.7 | -3.43 | -2.87 | -3.07 | 2.30 | 2.83 | 2.30 | 0.656 | 1.885 | 166.22 | 58.4 |
| 8.8 | -3.27 | -2.79 | -2.96 | 2.20 | 2.75 | 2.30 | 0.652 | 1.852 | 165.22 | 57.8 |
| 8.9 | -3.13 | -2.72 | -2.88 | 2.13 | 2.71 | 2.29 | 0.651 | 1.826 | 164.70 | 57.2 |
| 9.0 | -3.00 | -2.71 | -2.82 | 2.09 | 2.69 | 2.26 | 0.650 | 1.807 | 164.81 | 56.8 |
| 9.1 | -2.89 | -2.75 | -2.76 | 2.06 | 2.63 | 2.23 | 0.643 | 1.793 | 165.37 | 56.7 |
| 9.2 | -2.81 | -2.80 | -2.71 | 2.03 | 2.50 | 2.20 | 0.629 | 1.780 | 166.02 | 56.9 |
| 9.3 | -2.74 | -2.80 | -2.68 | 1.98 | 2.33 | 2.15 | 0.610 | 1.764 | 166.27 | 57.3 |
| 9.4 | -2.67 | -2.74 | -2.65 | 1.93 | 2.14 | 2.07 | 0.588 | 1.741 | 165.85 | 57.7 |
| 9.5 | -2.59 | -2.63 | -2.59 | 1.89 | 1.97 | 1.99 | 0.569 | 1.711 | 164.79 | 57.8 |
| 9.6 | -2.53 | -2.48 | -2.51 | 1.86 | 1.83 | 1.91 | 0.556 | 1.679 | 163.33 | 57.5 |
| 9.7 | -2.50 | -2.31 | -2.42 | 1.82 | 1.75 | 1.87 | 0.550 | 1.646 | 161.87 | 57.0 |
| 9.8 | -2.47 | -2.14 | -2.35 | 1.77 | 1.73 | 1.85 | 0.550 | 1.619 | 160.86 | 56.2 |
| 9.9 | -2.44 | -2.02 | -2.31 | 1.69 | 1.75 | 1.84 | 0.551 | 1.600 | 160.51 | 55.6 |
| 10.0 | -2.39 | -1.95 | -2.30 | 1.61 | 1.78 | 1.81 | 0.547 | 1.585 | 160.69 | 55.4 |
| 10.1 | -2.34 | -1.91 | -2.30 | 1.53 | 1.80 | 1.74 | 0.538 | 1.572 | 160.89 | 55.5 |
| 10.2 | -2.26 | -1.89 | -2.27 | 1.43 | 1.81 | 1.66 | 0.526 | 1.555 | 160.73 | 55.8 |
| 10.5 | -1.98 | -1.86 | -2.08 | 1.29 | 1.68 | 1.43 | 0.493 | 1.488 | 158.35 | 55.8 |
| 11.0 | -1.71 | -1.68 | -1.81 | 1.21 | 1.56 | 1.29 | 0.482 | 1.402 | 156.36 | 53.9 |
| 11.5 | -1.56 | -1.63 | -1.63 | 1.05 | 1.24 | 1.07 | 0.420 | 1.335 | 155.58 | 55.8 |
| 12.0 | -1.32 | -1.40 | -1.42 | 0.84 | 0.96 | 0.85 | 0.360 | 1.228 | 149.40 | 57.2 |
| 12.5 | -1.14 | -1.16 | -1.18 | 0.75 | 0.82 | 0.72 | 0.338 | 1.129 | 143.10 | 56.0 |
| 13.0 | -0.93 | -0.95 | -0.95 | 0.55 | 0.65 | 0.60 | 0.295 | 1.015 | 133.72 | 56.4 |
| 13.5 | -0.61 | -0.62 | -0.77 | 0.49 | 0.60 | 0.55 | 0.312 | 0.872 | 119.34 | 49.8 |
| 14.0 | -0.29 | -0.41 | -0.60 | 0.58 | 0.70 | 0.45 | 0.379 | 0.759 | 107.71 | 39.4 |
| 14.5 | -0.28 | -0.40 | -0.40 | 0.77 | 0.76 | 0.40 | 0.434 | 0.741 | 108.93 | 35.2 |
| 15.0 | -0.31 | -0.30 | -0.21 | 0.77 | 0.74 | 0.43 | 0.465 | 0.699 | 106.25 | 30.2 |
| 15.5 | -0.30 | -0.34 | -0.07 | 0.73 | 0.74 | 0.48 | 0.478 | 0.684 | 107.45 | 27.6 |

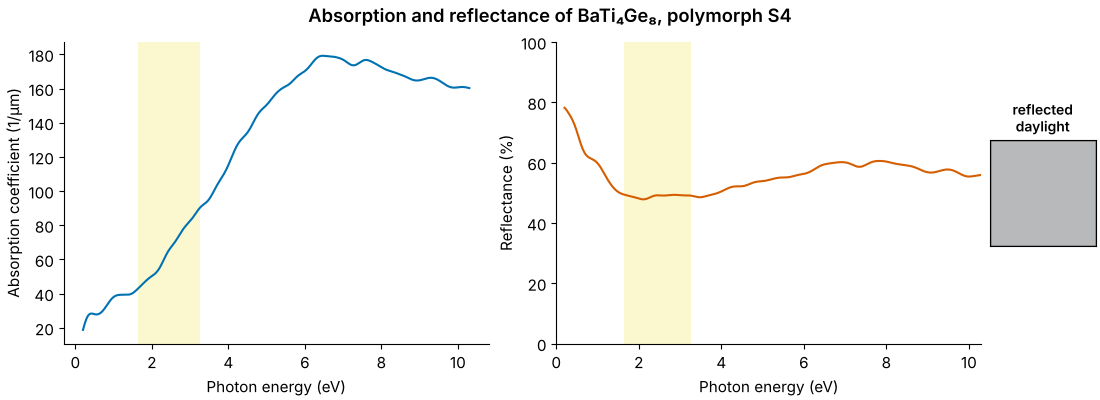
The absorption coefficient of the mean permittivity (left), and the reflectance face on as a mean over polarisations, smoothed by 0.05 eV (middle). Yellow marks the visible range. The square is the colour of reflected daylight.

Reflected daylight has the CIELAB coordinates L* 75, a* 0, b* -1, which is light grey.

#### Energy loss and films

A fast electron loses energy in proportion to −Im(1/ε), which peaks at a plasmon, where ε₁ passes through zero. A peak at which ε₁ stays far from zero comes from transitions between bands, and the main plasmon can lie above the range shown. Local fields, which are left out, move such peaks. The curve is highest near the end of its range, and isn't reliable there, since local fields can damp such a rise strongly and the calculated bands are running out.

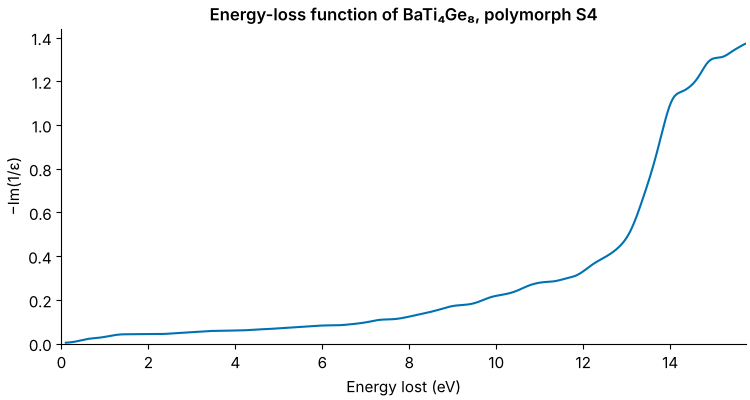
The loss function of the mean permittivity, as fast electrons would see it at small angles, smoothed by 0.1 eV.

A free-standing film of thickness d passes the share |(1 − r²) e^(iδ) / (1 − r² e^(2iδ))|² of the light, with r = (√ε − 1)/(√ε + 1) and δ = 2π √ε d/λ. The table gives it in %, for the mean permittivity.

| Wavelength (nm) | 5 nm | 20 nm | 50 nm |
| --- | --- | --- | --- |
| 193 | 33.7 | 2.4 | 0.0 |
| 248 | 28.5 | 2.8 | 0.0 |
| 355 | 32.9 | 6.0 | 0.4 |
| 405 | 34.5 | 6.9 | 0.7 |
| 486 | 37.5 | 8.3 | 1.3 |
| 589 | 44.1 | 11.4 | 2.8 |
| 656 | 46.3 | 12.4 | 3.3 |
| 1064 | 52.0 | 15.5 | 4.1 |
| 1550 | 51.7 | 15.3 | 4.2 |
| 2500 | 54.7 | 17.1 | 4.6 |

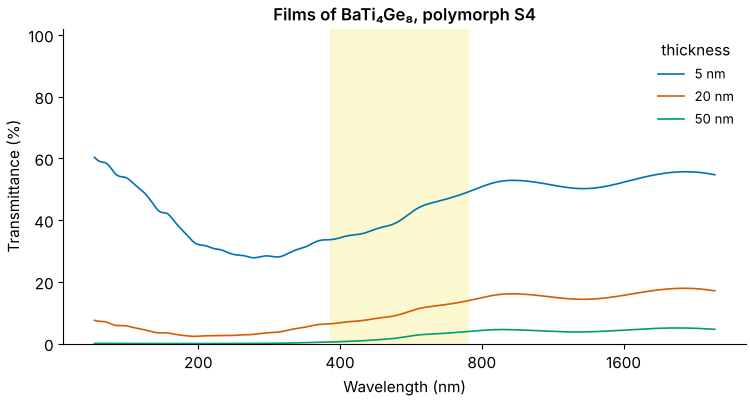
The transmittance of free-standing films of fine grains. Yellow marks the visible range.

#### Error bars

Each value was found again on each mesh alone. Its error bar is their standard deviation. The meshes are close to each other, and all have the same count along a₃, so that covers only part of the sampling's error, and not the smearing, the functional or the assumed damping. Every mesh has the carriers' plasma energies, whose own error is left out.

|  | Value | 6×2×2 | 7×2×2 | 7×3×2 | ± |
| --- | --- | --- | --- | --- | --- |
| Plasma edge along y, where ε₁ first rises through zero (eV) | 0.44 | 0.43 | 0.39 | 0.48 | 0.05 |
| Reflectance at 193 nm (%) | 59.1 | 59.4 | 59.8 | 58.1 | 0.9 |
| Reflectance at 450 nm (%) | 49.3 | 49.8 | 49.2 | 48.9 | 0.5 |
| Reflectance at 589 nm (%) | 47.8 | 47.9 | 47.1 | 48.3 | 0.6 |
| Reflectance at 1550 nm (%) | 61.6 | 61.4 | 62.3 | 61.1 | 0.6 |

#### Limits

n, k, α, the loss function and the films use the plain mean of ε, which is rough wherever ε₁ has unlike signs along the axes.

## Fermi surface and conduction of BaTi4Ge8 (S4)

The bands are VASP's, in r²SCAN, with a Hubbard U where the polymorph has one.

The values are those of state S4, which stands for the polymorph.

The cell, in Å, is the one relaxed in r²SCAN+rVV10, with 39 atoms. Tensors are in its Cartesian frame.

```
    0.0000    -3.6983     0.0000
   11.0162     0.0000     0.0000
    0.0000     1.8492    17.6846
```

The density was found in r²SCAN without spin polarisation or U, in VASP, with plane waves to 500 eV on a 9×3×9 mesh. The levels were then calculated on an 18×6×18 mesh, at 364 distinct points, and BoltzTraP2's Fourier series carried them to a 135×45×27 one. All that took 17201 s on 60 CPUs (AMD EPYC). These are the levels of the 8 bands that come nearest to the Fermi level, in eV from VASP's value of it, at the 120 points where one is nearest.

| k | Band 250 | Band 251 | Band 252 | Band 253 | Band 254 | Band 255 | Band 256 | Band 257 |
| --- | --- | --- | --- | --- | --- | --- | --- | --- |
| (0, 0.5, 0.056) | 0.000 | 0.025 | 0.051 | 0.082 | 0.109 | 0.160 | 0.172 | 0.346 |
| (−0.278, 0.333, 0.111) | −0.759 | −0.631 | −0.564 | −0.537 | −0.502 | −0.265 | −0.159 | 0.000 |
| (0.111, 0.5, 0.333) | −0.224 | −0.073 | −0.033 | 0.000 | 0.020 | 0.084 | 0.129 | 0.165 |
| (−0.278, 0.333, 0.056) | −0.767 | −0.633 | −0.561 | −0.539 | −0.499 | −0.264 | −0.158 | −0.001 |
| (0.056, 0.333, 0.167) | −0.158 | −0.068 | −0.001 | 0.069 | 0.134 | 0.211 | 0.263 | 0.351 |
| (0.222, 0.5, 0.167) | −0.515 | −0.490 | −0.443 | −0.351 | −0.297 | −0.264 | 0.001 | 0.327 |
| (0.056, 0, 0.333) | −0.229 | −0.061 | −0.001 | 0.180 | 0.233 | 0.300 | 0.450 | 0.453 |
| (0, 0.5, 0) | −0.002 | 0.025 | 0.051 | 0.089 | 0.106 | 0.160 | 0.176 | 0.345 |
| (0.167, 0.333, 0.056) | −0.431 | −0.385 | −0.249 | −0.198 | −0.107 | 0.002 | 0.049 | 0.297 |
| (0.222, 0.5, 0.222) | −0.541 | −0.479 | −0.435 | −0.358 | −0.294 | −0.270 | −0.002 | 0.323 |
| (0, 0.167, 0.5) | −0.160 | 0.002 | 0.057 | 0.072 | 0.250 | 0.329 | 0.360 | 0.407 |
| (0.111, 0.167, 0) | −0.277 | −0.220 | −0.063 | −0.038 | 0.003 | 0.256 | 0.273 | 0.292 |
| (0.278, 0.333, 0) | −0.780 | −0.639 | −0.558 | −0.545 | −0.493 | −0.262 | −0.157 | −0.003 |
| (−0.111, 0.167, 0.056) | −0.278 | −0.220 | −0.059 | −0.038 | 0.003 | 0.253 | 0.271 | 0.289 |
| (0, 0.5, 0.111) | 0.003 | 0.025 | 0.051 | 0.066 | 0.110 | 0.161 | 0.161 | 0.350 |
| (0.056, 0.333, 0.222) | −0.163 | −0.071 | 0.003 | 0.070 | 0.130 | 0.208 | 0.252 | 0.344 |
| (0, 0.5, 0.278) | −0.003 | 0.018 | 0.026 | 0.048 | 0.094 | 0.102 | 0.168 | 0.369 |
| (0.111, 0.167, 0.056) | −0.274 | −0.221 | −0.077 | −0.037 | 0.004 | 0.260 | 0.280 | 0.302 |
| (0.056, 0.333, 0.111) | −0.152 | −0.064 | −0.004 | 0.066 | 0.138 | 0.212 | 0.274 | 0.358 |
| (0.222, 0.5, 0.111) | −0.503 | −0.496 | −0.444 | −0.343 | −0.301 | −0.259 | 0.004 | 0.328 |
| (0.167, 0, 0.222) | −0.469 | −0.322 | −0.218 | −0.199 | −0.107 | −0.004 | 0.140 | 0.183 |
| (0.222, 0.5, 0.278) | −0.564 | −0.470 | −0.426 | −0.363 | −0.293 | −0.276 | −0.004 | 0.318 |
| (0.222, 0.5, 0.333) | −0.580 | −0.464 | −0.419 | −0.367 | −0.293 | −0.279 | −0.005 | 0.315 |
| (0.056, 0.5, 0.389) | −0.114 | −0.067 | 0.005 | 0.021 | 0.062 | 0.118 | 0.150 | 0.364 |
| (0.222, 0.5, 0.389) | −0.586 | −0.462 | −0.417 | −0.368 | −0.293 | −0.281 | −0.005 | 0.314 |
| (0, 0.167, 0.444) | −0.160 | 0.005 | 0.057 | 0.072 | 0.248 | 0.329 | 0.362 | 0.407 |
| (0.056, 0.333, 0.056) | −0.147 | −0.062 | −0.006 | 0.064 | 0.141 | 0.212 | 0.280 | 0.362 |
| (0.278, 0.333, 0.056) | −0.787 | −0.648 | −0.559 | −0.547 | −0.484 | −0.258 | −0.155 | −0.006 |
| (0.056, 0.5, 0.333) | −0.114 | −0.059 | 0.006 | 0.036 | 0.082 | 0.122 | 0.147 | 0.361 |
| (0.056, 0.5, 0.444) | −0.119 | −0.074 | 0.006 | 0.013 | 0.046 | 0.117 | 0.151 | 0.366 |
| (0.056, 0.333, 0) | −0.144 | −0.061 | −0.007 | 0.062 | 0.143 | 0.212 | 0.284 | 0.361 |
| (0.222, 0.5, 0.056) | −0.515 | −0.492 | −0.431 | −0.336 | −0.307 | −0.253 | 0.007 | 0.326 |
| (0, 0.5, 0.167) | 0.007 | 0.025 | 0.046 | 0.050 | 0.110 | 0.143 | 0.163 | 0.356 |
| (0.056, 0, 0.278) | −0.225 | −0.067 | 0.007 | 0.180 | 0.234 | 0.294 | 0.450 | 0.454 |
| (0.111, 0, 0.111) | −0.287 | −0.253 | −0.008 | 0.066 | 0.159 | 0.176 | 0.242 | 0.300 |
| (0.111, 0, 0.167) | −0.280 | −0.278 | 0.008 | 0.066 | 0.157 | 0.163 | 0.230 | 0.320 |
| (0.056, 0.333, 0.278) | −0.167 | −0.074 | 0.008 | 0.071 | 0.125 | 0.200 | 0.242 | 0.338 |
| (0.111, 0.167, 0.111) | −0.273 | −0.222 | −0.098 | −0.037 | 0.009 | 0.262 | 0.293 | 0.317 |
| (0.278, 0.333, 0.111) | −0.787 | −0.660 | −0.569 | −0.544 | −0.472 | −0.253 | −0.153 | −0.010 |
| (0.056, 0.5, 0.278) | −0.118 | −0.053 | 0.010 | 0.055 | 0.096 | 0.134 | 0.144 | 0.356 |
| (0.056, 0, 0.389) | −0.232 | −0.055 | −0.010 | 0.181 | 0.233 | 0.306 | 0.446 | 0.456 |
| (0.167, 0.333, 0) | −0.434 | −0.376 | −0.264 | −0.172 | −0.110 | −0.011 | 0.045 | 0.287 |
| (0.222, 0.5, 0) | −0.526 | −0.495 | −0.413 | −0.330 | −0.312 | −0.249 | 0.011 | 0.324 |
| (0.056, 0.333, 0.333) | −0.166 | −0.078 | 0.011 | 0.070 | 0.122 | 0.185 | 0.238 | 0.332 |
| (0.111, 0.5, 0.278) | −0.216 | −0.082 | −0.060 | −0.012 | 0.030 | 0.097 | 0.152 | 0.157 |
| (0.111, 0.5, 0.389) | −0.231 | −0.068 | −0.017 | 0.012 | 0.022 | 0.071 | 0.107 | 0.171 |
| (−0.222, 0.5, 0.056) | −0.533 | −0.499 | −0.400 | −0.326 | −0.315 | −0.247 | 0.013 | 0.322 |
| (0, 0.5, 0.222) | 0.013 | 0.022 | 0.025 | 0.049 | 0.106 | 0.120 | 0.165 | 0.363 |
| (0, 0.5, 0.5) | −0.072 | 0.013 | 0.028 | 0.029 | 0.046 | 0.090 | 0.176 | 0.383 |
| (0, 0, 0) | −0.176 | −0.014 | 0.045 | 0.208 | 0.210 | 0.332 | 0.439 | 0.464 |
| (−0.167, 0, 0.056) | −0.401 | −0.329 | −0.199 | −0.197 | −0.108 | −0.107 | 0.014 | 0.184 |
| (0.167, 0.167, 0.056) | −0.421 | −0.346 | −0.305 | −0.187 | −0.146 | 0.014 | 0.197 | 0.221 |
| (0.167, 0.333, 0.111) | −0.430 | −0.396 | −0.239 | −0.216 | −0.102 | 0.014 | 0.054 | 0.309 |
| (−0.222, 0.5, 0.111) | −0.536 | −0.500 | −0.395 | −0.324 | −0.316 | −0.246 | 0.014 | 0.321 |
| (0.278, 0.333, 0.167) | −0.786 | −0.674 | −0.579 | −0.541 | −0.460 | −0.247 | −0.153 | −0.014 |
| (0.056, 0.333, 0.389) | −0.160 | −0.080 | 0.014 | 0.068 | 0.120 | 0.170 | 0.236 | 0.328 |
| (0.111, 0.5, 0.444) | −0.233 | −0.066 | −0.014 | 0.019 | 0.029 | 0.064 | 0.096 | 0.173 |
| (0, 0, 0.056) | −0.176 | −0.015 | 0.045 | 0.207 | 0.210 | 0.332 | 0.439 | 0.464 |
| (0.056, 0, 0.222) | −0.221 | −0.072 | 0.015 | 0.179 | 0.234 | 0.288 | 0.447 | 0.457 |
| (0, 0.167, 0.389) | −0.160 | 0.015 | 0.056 | 0.072 | 0.242 | 0.329 | 0.368 | 0.407 |
| (0.056, 0.5, 0.222) | −0.124 | −0.048 | 0.016 | 0.075 | 0.101 | 0.140 | 0.154 | 0.350 |
| (0.056, 0.333, 0.444) | −0.153 | −0.082 | 0.016 | 0.067 | 0.120 | 0.160 | 0.236 | 0.326 |
| (0, 0, 0.111) | −0.175 | −0.017 | 0.046 | 0.204 | 0.210 | 0.332 | 0.437 | 0.464 |
| (0.167, 0, 0.278) | −0.478 | −0.320 | −0.226 | −0.203 | −0.107 | 0.017 | 0.165 | 0.183 |
| (0.056, 0, 0.444) | −0.234 | −0.050 | −0.017 | 0.181 | 0.233 | 0.309 | 0.443 | 0.458 |
| (0.111, 0.167, 0.167) | −0.275 | −0.223 | −0.122 | −0.037 | 0.018 | 0.263 | 0.307 | 0.335 |
| (0.278, 0.333, 0.222) | −0.783 | −0.690 | −0.588 | −0.539 | −0.449 | −0.241 | −0.153 | −0.018 |
| (0, 0.5, 0.444) | −0.066 | 0.019 | 0.028 | 0.029 | 0.046 | 0.091 | 0.175 | 0.382 |
| (0.056, 0, 0.167) | −0.217 | −0.076 | 0.020 | 0.179 | 0.234 | 0.283 | 0.444 | 0.461 |
| (0.167, 0.167, 0) | −0.410 | −0.343 | −0.276 | −0.207 | −0.148 | −0.021 | 0.202 | 0.223 |
| (0.111, 0, 0.056) | −0.296 | −0.230 | −0.021 | 0.066 | 0.160 | 0.186 | 0.253 | 0.286 |
| (−0.167, 0.333, 0.056) | −0.436 | −0.371 | −0.273 | −0.155 | −0.112 | −0.021 | 0.043 | 0.281 |
| (0.056, 0.5, 0.167) | −0.131 | −0.046 | 0.021 | 0.093 | 0.102 | 0.136 | 0.176 | 0.344 |
| (0.111, 0.5, 0.222) | −0.208 | −0.093 | −0.090 | −0.021 | 0.046 | 0.107 | 0.147 | 0.172 |
| (0.278, 0.333, 0.278) | −0.780 | −0.704 | −0.595 | −0.538 | −0.441 | −0.236 | −0.154 | −0.021 |
| (−0.111, 0.333, 0.056) | −0.277 | −0.239 | −0.098 | −0.022 | 0.045 | 0.135 | 0.162 | 0.358 |
| (0, 0.5, 0.333) | −0.028 | 0.022 | 0.026 | 0.047 | 0.066 | 0.097 | 0.171 | 0.375 |
| (0.111, 0.333, 0) | −0.275 | −0.239 | −0.097 | −0.023 | 0.041 | 0.139 | 0.163 | 0.360 |
| (−0.111, 0.5, 0.056) | −0.208 | −0.157 | −0.130 | −0.023 | 0.076 | 0.113 | 0.152 | 0.217 |
| (0, 0, 0.167) | −0.175 | −0.023 | 0.046 | 0.202 | 0.210 | 0.331 | 0.431 | 0.464 |
| (0.278, 0.333, 0.333) | −0.778 | −0.714 | −0.598 | −0.538 | −0.437 | −0.233 | −0.155 | −0.023 |
| (0.444, 0, 0) | −1.087 | −1.029 | −0.854 | −0.808 | −0.781 | −0.495 | −0.388 | −0.034 |
| (0.111, 0.5, 0) | −0.206 | −0.156 | −0.129 | −0.024 | 0.080 | 0.109 | 0.151 | 0.215 |
| (0.444, 0, 0.056) | −1.084 | −1.024 | −0.862 | −0.808 | −0.789 | −0.496 | −0.385 | −0.038 |
| (−0.444, 0, 0.056) | −1.091 | −1.033 | −0.847 | −0.808 | −0.774 | −0.495 | −0.391 | −0.031 |
| (0.056, 0, 0.111) | −0.213 | −0.078 | 0.024 | 0.179 | 0.235 | 0.279 | 0.442 | 0.463 |
| (0.444, 0, 0.111) | −1.081 | −1.020 | −0.869 | −0.807 | −0.796 | −0.496 | −0.382 | −0.041 |
| (−0.444, 0, 0.111) | −1.093 | −1.037 | −0.841 | −0.808 | −0.768 | −0.495 | −0.393 | −0.028 |
| (0.444, 0, 0.167) | −1.078 | −1.017 | −0.875 | −0.806 | −0.802 | −0.497 | −0.380 | −0.044 |
| (−0.444, 0, 0.167) | −1.095 | −1.040 | −0.838 | −0.807 | −0.764 | −0.494 | −0.394 | −0.026 |
| (0.167, 0.333, 0.167) | −0.435 | −0.406 | −0.257 | −0.203 | −0.097 | 0.024 | 0.060 | 0.321 |
| (0.444, 0, 0.222) | −1.077 | −1.016 | −0.879 | −0.806 | −0.806 | −0.497 | −0.378 | −0.046 |
| (−0.444, 0, 0.222) | −1.096 | −1.041 | −0.837 | −0.807 | −0.763 | −0.494 | −0.394 | −0.026 |
| (0.444, 0, 0.278) | −1.076 | −1.015 | −0.881 | −0.807 | −0.806 | −0.497 | −0.378 | −0.046 |
| (0.111, 0.333, 0.111) | −0.261 | −0.240 | −0.096 | −0.034 | 0.025 | 0.158 | 0.170 | 0.372 |
| (0.056, 0.5, 0.111) | −0.136 | −0.044 | 0.025 | 0.102 | 0.108 | 0.133 | 0.194 | 0.338 |
| (−0.389, 0.167, 0.167) | −1.006 | −0.964 | −0.868 | −0.820 | −0.655 | −0.518 | −0.340 | −0.025 |
| (0.111, 0.333, 0.167) | −0.253 | −0.239 | −0.097 | −0.044 | 0.025 | 0.162 | 0.182 | 0.378 |
| (0.111, 0.5, 0.167) | −0.202 | −0.117 | −0.105 | −0.025 | 0.065 | 0.109 | 0.142 | 0.188 |
| (0.111, 0, 0.222) | −0.309 | −0.270 | 0.025 | 0.066 | 0.148 | 0.154 | 0.219 | 0.343 |
| (0, 0.5, 0.389) | −0.050 | 0.025 | 0.026 | 0.042 | 0.047 | 0.094 | 0.173 | 0.380 |
| (0.056, 0, 0.056) | −0.211 | −0.080 | 0.026 | 0.179 | 0.235 | 0.277 | 0.440 | 0.466 |
| (−0.389, 0.167, 0.056) | −1.011 | −0.955 | −0.866 | −0.826 | −0.655 | −0.527 | −0.334 | −0.026 |
| (0.111, 0.333, 0.056) | −0.269 | −0.240 | −0.096 | −0.026 | 0.032 | 0.149 | 0.164 | 0.365 |
| (0.111, 0.5, 0.056) | −0.201 | −0.151 | −0.123 | −0.026 | 0.089 | 0.098 | 0.148 | 0.210 |
| (−0.389, 0.167, 0.111) | −1.008 | −0.960 | −0.867 | −0.822 | −0.655 | −0.521 | −0.338 | −0.026 |
| (0.056, 0, 0) | −0.209 | −0.080 | 0.027 | 0.179 | 0.235 | 0.275 | 0.439 | 0.467 |
| (0.167, 0, 0) | −0.417 | −0.329 | −0.196 | −0.196 | −0.107 | −0.099 | 0.027 | 0.184 |
| (0.389, 0.167, 0) | −1.014 | −0.948 | −0.864 | −0.831 | −0.655 | −0.534 | −0.329 | −0.027 |
| (0.111, 0.5, 0.111) | −0.199 | −0.138 | −0.115 | −0.027 | 0.083 | 0.100 | 0.144 | 0.201 |
| (0.389, 0.167, 0.056) | −1.018 | −0.941 | −0.863 | −0.836 | −0.655 | −0.543 | −0.323 | −0.028 |
| (0.056, 0.5, 0.056) | −0.139 | −0.042 | 0.028 | 0.102 | 0.118 | 0.132 | 0.206 | 0.333 |
| (0.111, 0, 0) | −0.304 | −0.215 | −0.029 | 0.066 | 0.161 | 0.191 | 0.261 | 0.280 |
| (0.056, 0.5, 0) | −0.141 | −0.042 | 0.029 | 0.102 | 0.121 | 0.134 | 0.213 | 0.331 |
| (0.389, 0.167, 0.111) | −1.021 | −0.934 | −0.862 | −0.842 | −0.655 | −0.552 | −0.316 | −0.029 |
| (0, 0.167, 0.333) | −0.160 | 0.029 | 0.056 | 0.072 | 0.236 | 0.329 | 0.374 | 0.407 |
| (0.167, 0, 0.167) | −0.457 | −0.324 | −0.209 | −0.196 | −0.107 | −0.030 | 0.111 | 0.184 |
| (0.389, 0.167, 0.167) | −1.024 | −0.929 | −0.860 | −0.847 | −0.655 | −0.560 | −0.311 | −0.030 |
| (0.111, 0.167, 0.222) | −0.277 | −0.223 | −0.146 | −0.036 | 0.030 | 0.263 | 0.320 | 0.353 |
| (0.389, 0.167, 0.222) | −1.026 | −0.924 | −0.859 | −0.852 | −0.655 | −0.566 | −0.307 | −0.030 |

For the density VASP printed:

```
       N       E                     dE             d eps       ncg     rms          rms(c)
DAV:   1    -0.620123461201E+03   -0.62012E+03   -0.19263E+01 44070   0.343E+01    0.128E+01
DAV:   2    -0.645944862518E+03   -0.25821E+02   -0.83608E+01 47530   0.600E+01    0.402E+01
DAV:   3    -0.616302302097E+03    0.29643E+02   -0.95734E+01 48600   0.421E+01    0.121E+01
DAV:   4    -0.616022582534E+03    0.27972E+00   -0.10518E+01 46650   0.171E+01    0.537E+00
DAV:   5    -0.616065586342E+03   -0.43004E-01   -0.24343E+00 50940   0.743E+00    0.420E+00
DAV:   6    -0.615946691075E+03    0.11890E+00   -0.61577E-01 49480   0.462E+00    0.336E+00
DAV:   7    -0.615835408666E+03    0.11128E+00   -0.45699E-01 53670   0.392E+00    0.231E+00
DAV:   8    -0.615798200080E+03    0.37209E-01   -0.28604E-01 49810   0.355E+00    0.152E+00
DAV:   9    -0.615786167761E+03    0.12032E-01   -0.22602E-01 46970   0.309E+00    0.804E-01
DAV:  10    -0.615797794170E+03   -0.11626E-01   -0.81318E-02 52080   0.205E+00    0.642E-01
DAV:  11    -0.615798298824E+03   -0.50465E-03   -0.30635E-02 46130   0.146E+00    0.393E-01
DAV:  12    -0.615798713180E+03   -0.41436E-03   -0.11978E-02 46000   0.888E-01    0.245E-01
DAV:  13    -0.615798670499E+03    0.42681E-04   -0.92549E-03 50950   0.642E-01    0.165E-01
DAV:  14    -0.615798676086E+03   -0.55870E-05   -0.46988E-03 50480   0.394E-01    0.812E-02
DAV:  15    -0.615798783108E+03   -0.10702E-03   -0.11005E-03 33840   0.272E-01    0.567E-02
DAV:  16    -0.615798768971E+03    0.14138E-04   -0.29841E-04 25720   0.208E-01    0.271E-02
DAV:  17    -0.615798768712E+03    0.25849E-06   -0.15918E-04 23840   0.143E-01    0.189E-02
DAV:  18    -0.615798766265E+03    0.24477E-05   -0.74690E-05 22480   0.904E-02
   1 F= -.61579877E+03 E0= -.61576521E+03  d E =-.671099E-01
```

### The Fermi surface

Counting the electrons on the fine mesh at 300 K puts the Fermi level +2 meV from VASP's. The sheets are:

| Band | Share of the zone filled | States per eV and cell | Speed (10⁶ m/s) | Width (eV) |
| --- | --- | --- | --- | --- |
| 250 | 0.997 | 0.167 | 0.20 | 1.21 |
| 251 | 0.963 | 1.67 | 0.16 | 1.24 |
| 252 | 0.872 | 2.83 | 0.17 | 1.21 |
| 253 | 0.805 | 1.99 | 0.23 | 1.30 |
| 254 | 0.744 | 1.51 | 0.28 | 1.07 |
| 255 | 0.663 | 1.12 | 0.39 | 0.97 |
| 256 | 0.594 | 1.20 | 0.35 | 0.97 |
| 257 | 0.331 | 2.45 | 0.28 | 0.75 |
| 258 | 0.031 | 0.934 | 0.22 | 0.60 |

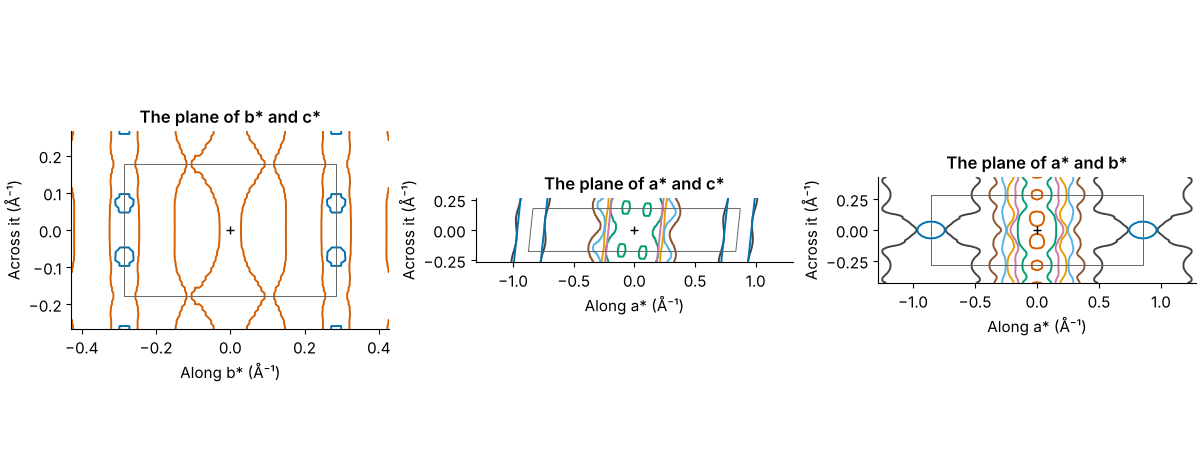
The Fermi surface of BaTi4Ge8 (S4), cut by three planes through Γ, which the cross marks. The grey outline is one cell of the reciprocal lattice, whose a*, b* and c* lie along the Cartesian directions (0.00, −0.99, 0.10), (1.00, 0.00, 0.00) and (0.00, 0.00, 1.00). Colours tell neighbouring bands apart, and repeat.

### Conduction

With one time τ between collisions, σ/τ = e² ∑ vv (−∂f/∂E) over a unit volume. At 300 K, in 10¹⁹ S/(m s), it is:

```
    5.830     0.000     0.000
    0.000    13.512     0.000
    0.000     0.000     0.857
```

Each principal value gives a plasma energy ħ√(σ/τε₀). With one free path λ instead, σ/λ is the same sum with each term over its speed. In 10¹⁴ S/m² it is:

```
    2.139     0.000     0.000
    0.000     4.558     0.000
    0.000     0.000     0.331
```

9 bands cross the Fermi level, with 0.36 states per eV and atom and a root mean square speed of 0.26×10⁶ m/s. The unscreened plasma energies along the principal axes are 0.65, 1.7 and 2.6 eV. The product of the resistivity and the free path is 43×10⁻¹⁶ Ω m², the inverse of the mean σ/λ, which is for grains side by side.

| T (K) | Fermi level (meV) | States per eV and atom | σ/τ (S/(m s)) | σ/τ on the coarser mesh | S (μV/K) | S on the coarser mesh |
| --- | --- | --- | --- | --- | --- | --- |
| 300 | +2 | 0.356 | 6.73×10¹⁹ | 4.83×10¹⁹ | +11.4 | +9.7 |
| 600 | +2 | 0.360 | 6.75×10¹⁹ | 4.74×10¹⁹ | +17.5 | +26.8 |
| 900 | +2 | 0.365 | 6.73×10¹⁹ | 4.67×10¹⁹ | +26.8 | +41.7 |

### Limits

Two bands touch within 0.1 eV of the Fermi level. The Fourier series rounds that crossing, which tends to make the density of states too high and the speeds too low. A mesh twice as coarse, on the same density, changes the mean σ/τ by 28%, and a Fourier series smooths the places where bands cross. Spin–orbit coupling is left out. The time between collisions wasn't calculated, since that needs the coupling to phonons, so no resistivity is predicted. One time for all carriers often gives a metal's Seebeck coefficient the wrong sign.

## Electron–phonon coupling and superconductivity of BaTi4Ge8 in polymorph S4

Structure: S4 (Amm2), 39 atoms

Phonons scatter a metal's electrons between states at the Fermi level, and the strength λ of that scattering sets their extra mass and whether they pair. It is λ = N Σ ⟨|∂H/∂q|²⟩/ω², summed over the modes of a supercell, where N is its density of states for one spin, q is a mode's mass-weighted amplitude, and the mean is over pairs of states at the Fermi level.

The modes are sorted by frequency into groups. A group's modes are displaced together, each by A/ω with a random sign, so that the mean square change ΔH of the Hamiltonian is A² times the group's sum, apart from cross terms that average out over patterns of signs. A is set so that no atom moves by more than 0.04 Å. VASP calculates each arrangement forward and reversed. Its Hamiltonian is rebuilt among the states at rest within 2 eV of the Fermi level, from its levels and the overlaps of the smooth orbitals, and ΔH is half the difference of the two.

Gaussians stand for the Fermi surface, and their width is their standard deviation. S is the weighted sum of |ΔH|² over pairs of different states, and P their weight. Pairs that lie too close in wave vector for the supercell to tell apart have the rest of the weight, n² − P, where n is the mesh's own density of states. They take D, the variance of the states' own shifts. So the mean square is [S + (n² − P) D]/n², or S/P where P exceeds n².

The modes are those of the learned potential PET-MAD. The same runs correct their stiffness: r is DFT's restoring work on a group, −Σ F·u over the atoms' forces and displacements, over the potential's, which is A² for each mode. A group's coupling is then λ = N × mean square/(A² r), and its frequency is the potential's times √r.

### The density of states

The electron density of the primitive cell of 39 atoms was converged on a mesh of 7×3×2, in r²SCAN+rVV10:

```
ENCUT = 500
EDIFF = 3.9e-06
NBANDS = 291
ISMEAR = 0
SIGMA = 0.15
METAGGA = R2SCAN
LUSE_VDW = True
BPARAM = 11.95
CPARAM = 0.0093
ISYM = -1
```

```
       N       E                     dE             d eps       ncg     rms          rms(c)
DAV:   1    -0.610548319420E+03   -0.61055E+03   -0.27022E+01 18630   0.505E+01    0.181E+01
DAV:   2    -0.650275395535E+03   -0.39727E+02   -0.16410E+02 19740   0.772E+01    0.482E+01
DAV:   3    -0.605295584788E+03    0.44980E+02   -0.14266E+02 20710   0.555E+01    0.156E+01
DAV:   4    -0.603310203070E+03    0.19854E+01   -0.23107E+01 20760   0.237E+01    0.830E+00
DAV:   5    -0.602967216416E+03    0.34299E+00   -0.49305E+00 19000   0.114E+01    0.621E+00
DAV:   6    -0.602650964285E+03    0.31625E+00   -0.16930E+00 20950   0.842E+00    0.495E+00
DAV:   7    -0.602365829164E+03    0.28514E+00   -0.13150E+00 20610   0.716E+00    0.290E+00
DAV:   8    -0.602324125030E+03    0.41704E-01   -0.94903E-01 22310   0.442E+00    0.163E+00
DAV:   9    -0.602339917030E+03   -0.15792E-01   -0.33351E-01 20370   0.309E+00    0.121E+00
DAV:  10    -0.602354367744E+03   -0.14451E-01   -0.91378E-02 20760   0.210E+00    0.101E+00
DAV:  11    -0.602379449486E+03   -0.25082E-01   -0.75822E-02 20360   0.204E+00    0.103E+00
DAV:  12    -0.602365196650E+03    0.14253E-01   -0.32853E-02 20750   0.148E+00    0.604E-01
DAV:  13    -0.602361909189E+03    0.32875E-02   -0.31980E-02 18870   0.106E+00    0.309E-01
DAV:  14    -0.602361745194E+03    0.16400E-03   -0.14556E-02 22460   0.593E-01    0.122E-01
DAV:  15    -0.602362256214E+03   -0.51102E-03   -0.53528E-03 20750   0.328E-01    0.784E-02
DAV:  16    -0.602362439078E+03   -0.18286E-03   -0.13488E-03 18770   0.209E-01    0.525E-02
DAV:  17    -0.602362511564E+03   -0.72486E-04   -0.61544E-04 19840   0.177E-01    0.469E-02
DAV:  18    -0.602362510900E+03    0.66427E-06   -0.24438E-04 19800   0.117E-01    0.310E-02
DAV:  19    -0.602362509750E+03    0.11501E-05   -0.97456E-05 17940   0.552E-02    0.234E-02
DAV:  20    -0.602362505823E+03    0.39269E-05   -0.42118E-05 12250   0.394E-02    0.146E-02
DAV:  21    -0.602362502973E+03    0.28494E-05   -0.39584E-05 13830   0.415E-02    0.451E-03
DAV:  22    -0.602362503808E+03   -0.83489E-06   -0.11519E-05  9810   0.279E-02
   1 F= -.60236250E+03 E0= -.60227457E+03  d E =-.175876E+00
 E-fermi :   6.2441
```

With that density and the kinetic-energy density held, the levels were found again on a mesh of 13×5×3, where the electrons fill them to 6.2454 eV. That mesh gives:

| Gaussians' width (eV) | States per eV, spin and cell at the Fermi level |
| --- | --- |
| 0.05 | 6.9233 |
| 0.1 | 7.1322 |
| 0.15 | 7.1751 |
| 0.2 | 7.2820 |
| 0.3 | 7.6086 |

With Gaussians of 0.1 eV, from −1 to +1 eV about the Fermi level in steps of 0.05 eV, it is:

```
10.683 10.088 9.597 9.283 9.117 9.009 8.858 8.619 8.364 8.235 8.310 8.524 8.700 8.659 8.353 7.912 7.548 7.368 7.303 7.237 7.132 7.039 7.003 7.007 7.000 6.979 7.034 7.282 7.774 8.462 9.252 10.036 10.702 11.153 11.351 11.347 11.310 11.479 12.026 12.953 14.117
```

λ and the Sommerfeld coefficient take the density of states at 0.05 eV, 0.355 per eV and atom, the narrowest width that agrees within a tenth with the 0.356 of the carriers' calculation, which interpolates the bands and smears them as at 300 K. Their difference is taken as its error, which that choice keeps under a tenth.

### The main supercell, of 39 atoms

Its vectors are 3.70, 11.02 and 17.78 Å long. The potential's phonons, in THz, are:

```
0.87 1.23 1.39 1.55 1.57 1.63 1.83 1.91 1.93 2.15 2.18 2.23 2.34 2.35 2.43 2.45
2.49 2.67 2.86 2.91 3.02 3.02 3.02 3.10 3.10 3.16 3.21 3.24 3.38 3.44 3.50 3.51
3.59 3.63 3.67 3.97 4.02 4.03 4.04 4.08 4.08 4.12 4.18 4.22 4.23 4.28 4.38 4.44
4.44 4.58 4.59 4.60 4.70 4.92 4.92 5.23 5.31 5.36 5.39 5.67 5.71 5.78 5.81 5.90
5.94 6.07 6.09 6.12 6.12 6.19 6.21 6.24 6.35 6.39 6.47 6.48 6.54 6.71 6.72 6.73
6.77 6.84 7.00 7.07 7.09 7.11 7.16 7.22 7.29 7.31 7.39 7.43 7.48 7.49 7.51 7.54
7.58 7.59 7.60 7.71 7.71 7.90 7.92 7.95 8.01 8.15 8.21 8.32 8.51 8.62 8.65 8.85
8.94 9.17
```

| Group | Modes | From (THz) | To (THz) | Geometric mean (THz) | Share on Ti | Share on Ge | Share on Ba |
| --- | --- | --- | --- | --- | --- | --- | --- |
| 1 | 9 | 0.87 | 1.93 | 1.51 | 0.10 | 0.46 | 0.44 |
| 2 | 19 | 2.15 | 3.24 | 2.71 | 0.13 | 0.74 | 0.13 |
| 3 | 25 | 3.38 | 4.70 | 4.05 | 0.13 | 0.79 | 0.08 |
| 4 | 24 | 4.92 | 6.54 | 5.86 | 0.34 | 0.66 | 0.00 |
| 5 | 37 | 6.71 | 9.17 | 7.63 | 0.56 | 0.44 | 0.00 |

At rest, on a 7×3×2 mesh of 21 distinct wave vectors, VASP gave the lines below. Each batch of displaced runs had its own run at rest, so n and P can differ in their last digits from those shown.

```
       N       E                     dE             d eps       ncg     rms          rms(c)
DAV:   1    -0.608177854987E+03   -0.60818E+03   -0.23448E+01 18780   0.413E+01    0.143E+01
DAV:   2    -0.645516856158E+03   -0.37339E+02   -0.11630E+02 19660   0.646E+01    0.477E+01
DAV:   3    -0.602007252497E+03    0.43510E+02   -0.11897E+02 21050   0.524E+01    0.120E+01
DAV:   4    -0.602800499698E+03   -0.79325E+00   -0.16204E+01 19320   0.203E+01    0.597E+00
DAV:   5    -0.602686941794E+03    0.11356E+00   -0.34518E+00 19550   0.971E+00    0.440E+00
DAV:   6    -0.602527137607E+03    0.15980E+00   -0.12003E+00 20480   0.778E+00    0.372E+00
DAV:   7    -0.602356171538E+03    0.17097E+00   -0.95167E-01 20660   0.549E+00    0.202E+00
DAV:   8    -0.602349026545E+03    0.71450E-02   -0.49494E-01 23040   0.369E+00    0.141E+00
DAV:   9    -0.602352173342E+03   -0.31468E-02   -0.15101E-01 20340   0.246E+00    0.109E+00
DAV:  10    -0.602362526646E+03   -0.10353E-01   -0.49241E-02 20410   0.201E+00    0.852E-01
DAV:  11    -0.602369717792E+03   -0.71911E-02   -0.44120E-02 21330   0.159E+00    0.704E-01
DAV:  12    -0.602362019679E+03    0.76981E-02   -0.24454E-02 19490   0.128E+00    0.336E-01
DAV:  13    -0.602361845443E+03    0.17424E-03   -0.18614E-02 19660   0.979E-01    0.171E-01
DAV:  14    -0.602362234960E+03   -0.38952E-03   -0.78455E-03 22410   0.468E-01    0.903E-02
DAV:  15    -0.602362458471E+03   -0.22351E-03   -0.23569E-03 19210   0.323E-01    0.738E-02
DAV:  16    -0.602362481679E+03   -0.23208E-04   -0.75310E-04 18090   0.231E-01    0.596E-02
DAV:  17    -0.602362460077E+03    0.21601E-04   -0.52240E-04 22910   0.138E-01    0.303E-02
DAV:  18    -0.602362465571E+03   -0.54932E-05   -0.11335E-04 18000   0.111E-01    0.204E-02
DAV:  19    -0.602362462344E+03    0.32262E-05   -0.46658E-05 16780   0.457E-02    0.164E-02
DAV:  20    -0.602362455259E+03    0.70850E-05   -0.14104E-05 10090   0.336E-02    0.841E-03
DAV:  21    -0.602362452683E+03    0.25765E-05   -0.13200E-05 10040   0.362E-02
   1 F= -.60236245E+03 E0= -.60227451E+03  d E =-.175881E+00
 E-fermi :   6.2440
```

The root mean square force is 0.016 eV/Å. The levels within 0.45 eV of the Fermi level, measured from it, are:

```
(0, 0, 0.25): −0.176 −0.036 0.047 0.200 0.204 0.323 0.409
(0, 0.333, −0.25): −0.331 −0.221 −0.160 −0.105 −0.051 0.052 0.143 0.186 0.231 0.260 0.272 0.357 0.422
(0, 0.333, 0.25): −0.331 −0.221 −0.160 −0.105 −0.051 0.052 0.143 0.186 0.231 0.260 0.272 0.357 0.422
(0.143, −0.333, −0.25): −0.357 −0.329 −0.187 −0.113 −0.066 0.108 0.136 0.344
(0.143, −0.333, 0.25): −0.444 −0.347 −0.315 −0.164 −0.124 −0.082 0.097 0.111 0.311
(0.143, 0, −0.25): −0.386 −0.316 −0.079 −0.041 −0.037 0.045 0.168 0.256 0.427
(0.143, 0, 0.25): −0.374 −0.360 −0.323 −0.073 −0.052 −0.033 0.038 0.164 0.187 0.404
(0.143, 0.333, −0.25): −0.357 −0.329 −0.187 −0.113 −0.066 0.108 0.136 0.344
(0.143, 0.333, 0.25): −0.444 −0.347 −0.315 −0.164 −0.124 −0.082 0.097 0.111 0.311
(0.286, −0.333, −0.25): −0.243 −0.171 −0.033 0.251
(0.286, −0.333, 0.25): −0.275 −0.170 −0.019 0.273
(0.286, 0, −0.25): −0.409 −0.336 −0.329 0.153 0.241
(0.286, 0, 0.25): −0.430 −0.385 0.182 0.236
(0.286, 0.333, −0.25): −0.243 −0.171 −0.033 0.251
(0.286, 0.333, 0.25): −0.275 −0.170 −0.019 0.273
(0.429, −0.333, −0.25): −0.353 −0.058 0.089
(0.429, −0.333, 0.25): −0.366 −0.109 0.158
(0.429, 0, −0.25): −0.400 −0.026 0.037
(0.429, 0, 0.25): −0.426 0.000 0.037
(0.429, 0.333, −0.25): −0.353 −0.058 0.089
(0.429, 0.333, 0.25): −0.366 −0.109 0.158
```

With Gaussians of 0.15 eV this mesh has n = 7.6154 states per eV and spin, and its pairs of different states have the weight P = 58.7826 per eV².

As an example of the elements, these are the sizes in meV of pattern 1's ΔH among the levels nearest the Fermi level at (0, 0.333, −0.25), which lie at −0.160, −0.105, −0.051, 0.052, 0.143 and 0.186 eV:

```
Group 1
   1.95    6.71    3.50    2.90    3.03    1.85
   6.71    2.84    0.86    2.42    0.59    2.53
   3.50    0.86    2.30    3.41    3.76    0.68
   2.90    2.42    3.41    4.82    2.29    3.22
   3.03    0.59    3.76    2.29    3.22    0.82
   1.85    2.53    0.68    3.22    0.82    0.44
Group 2
   8.63   13.77    8.60    7.48    3.41    5.47
  13.77    7.07    3.64    2.37    6.05    1.54
   8.60    3.64    4.59    6.00    1.06    1.98
   7.48    2.37    6.00    6.82    8.67    6.92
   3.41    6.05    1.06    8.67    0.76    4.97
   5.47    1.54    1.98    6.92    4.97    0.62
Group 3
   2.78    2.50   14.64    7.02    3.51    2.24
   2.50    2.23    4.30    1.49    7.42    3.83
  14.64    4.30    0.86    2.89    2.60    2.78
   7.02    1.49    2.89   11.23    1.52    3.09
   3.51    7.42    2.60    1.52    5.10    2.47
   2.24    3.83    2.78    3.09    2.47   17.90
Group 4
   7.97    1.36    1.10    4.13    9.63   10.55
   1.36    7.15    0.98    1.76    1.17    8.52
   1.10    0.98    4.42    1.40    2.40    3.99
   4.13    1.76    1.40    4.58    1.85    8.58
   9.63    1.17    2.40    1.85    7.27    2.80
  10.55    8.52    3.99    8.58    2.80    0.91
Group 5
  25.13    1.78    4.07    8.75    5.99    5.78
   1.78    7.13    9.61    2.48    6.14    6.58
   4.07    9.61    2.46    3.91    0.98    3.04
   8.75    2.48    3.91    6.20    8.73   11.79
   5.99    6.14    0.98    8.73   15.99    6.19
   5.78    6.58    3.04   11.79    6.19    1.45
```

Pattern 1. VASP's last line for each group, forward and then reversed:

```
   1 F= -.60235833E+03 E0= -.60227049E+03  d E =-.175687E+00
   1 F= -.60235611E+03 E0= -.60226808E+03  d E =-.176064E+00
   1 F= -.60234239E+03 E0= -.60225457E+03  d E =-.175641E+00
   1 F= -.60234537E+03 E0= -.60225728E+03  d E =-.176187E+00
   1 F= -.60232541E+03 E0= -.60223730E+03  d E =-.176216E+00
   1 F= -.60233153E+03 E0= -.60224407E+03  d E =-.174937E+00
   1 F= -.60230135E+03 E0= -.60221373E+03  d E =-.175248E+00
   1 F= -.60230723E+03 E0= -.60221909E+03  d E =-.176281E+00
   1 F= -.60229632E+03 E0= -.60220847E+03  d E =-.175695E+00
   1 F= -.60229753E+03 E0= -.60220960E+03  d E =-.175856E+00
```

| Group | A² (meV) | DFT's work (meV) | S (meV²/eV²) | D (meV²) | Mean square (meV²) | Its λ |
| --- | --- | --- | --- | --- | --- | --- |
| 1 | 1.0474 | 11.09 | 649.239 | 7.619 | 11.045 | 0.0631 |
| 2 | 1.7729 | 38.26 | 1377.314 | 13.093 | 23.431 | 0.0829 |
| 3 | 2.6296 | 68.48 | 1445.158 | 69.151 | 24.585 | 0.0605 |
| 4 | 4.6172 | 116.77 | 1433.191 | 41.602 | 24.381 | 0.0349 |
| 5 | 3.5579 | 131.23 | 2467.772 | 65.238 | 41.981 | 0.0814 |

Pattern 2. VASP's last line for each group, forward and then reversed:

```
   1 F= -.60236001E+03 E0= -.60227215E+03  d E =-.175720E+00
   1 F= -.60235839E+03 E0= -.60227035E+03  d E =-.176079E+00
   1 F= -.60233897E+03 E0= -.60225183E+03  d E =-.174273E+00
   1 F= -.60234248E+03 E0= -.60225383E+03  d E =-.177314E+00
   1 F= -.60233155E+03 E0= -.60224355E+03  d E =-.175994E+00
   1 F= -.60232966E+03 E0= -.60224173E+03  d E =-.175864E+00
   1 F= -.60232348E+03 E0= -.60223546E+03  d E =-.176028E+00
   1 F= -.60232240E+03 E0= -.60223469E+03  d E =-.175420E+00
   1 F= -.60228102E+03 E0= -.60219291E+03  d E =-.176230E+00
   1 F= -.60228015E+03 E0= -.60219273E+03  d E =-.174852E+00
```

| Group | A² (meV) | DFT's work (meV) | S (meV²/eV²) | D (meV²) | Mean square (meV²) | Its λ |
| --- | --- | --- | --- | --- | --- | --- |
| 1 | 0.7379 | 7.23 | 385.549 | 5.387 | 6.559 | 0.0532 |
| 2 | 2.1766 | 43.62 | 2132.677 | 43.322 | 36.281 | 0.1046 |
| 3 | 2.3358 | 64.09 | 1280.014 | 55.670 | 21.775 | 0.0603 |
| 4 | 3.1495 | 78.81 | 931.102 | 33.252 | 15.840 | 0.0333 |
| 5 | 4.3643 | 163.96 | 3175.098 | 110.130 | 54.014 | 0.0854 |

Pattern 3. VASP's last line for each group, forward and then reversed:

```
   1 F= -.60235830E+03 E0= -.60227031E+03  d E =-.175976E+00
   1 F= -.60235990E+03 E0= -.60227200E+03  d E =-.175800E+00
   1 F= -.60234107E+03 E0= -.60225419E+03  d E =-.173772E+00
   1 F= -.60234279E+03 E0= -.60225365E+03  d E =-.178283E+00
   1 F= -.60232302E+03 E0= -.60223564E+03  d E =-.174755E+00
   1 F= -.60231696E+03 E0= -.60222883E+03  d E =-.176258E+00
   1 F= -.60230756E+03 E0= -.60222056E+03  d E =-.174013E+00
   1 F= -.60230787E+03 E0= -.60221898E+03  d E =-.177776E+00
   1 F= -.60228582E+03 E0= -.60219894E+03  d E =-.173763E+00
   1 F= -.60228422E+03 E0= -.60219533E+03  d E =-.177784E+00
```

| Group | A² (meV) | DFT's work (meV) | S (meV²/eV²) | D (meV²) | Mean square (meV²) | Its λ |
| --- | --- | --- | --- | --- | --- | --- |
| 1 | 0.6791 | 7.37 | 442.032 | 3.471 | 7.520 | 0.0663 |
| 2 | 2.0020 | 42.56 | 1444.609 | 23.705 | 24.575 | 0.0770 |
| 3 | 3.1841 | 85.12 | 2235.604 | 75.801 | 38.032 | 0.0773 |
| 4 | 4.3912 | 110.08 | 1723.121 | 24.272 | 29.313 | 0.0441 |
| 5 | 4.1842 | 154.56 | 2470.069 | 30.905 | 42.020 | 0.0693 |

Here N = 1 × 6.9233 = 6.9233 per eV, which is kept at every width. Averaged over the patterns:

| Group | r | Frequency times √r (THz) | λ at 0.05 eV | λ at 0.1 eV | λ at 0.15 eV | λ at 0.2 eV | λ at 0.3 eV |
| --- | --- | --- | --- | --- | --- | --- | --- |
| 1 | 1.157 | 1.62 | 0.0427 | 0.0520 | 0.0609 | 0.0645 | 0.0654 |
| 2 | 1.103 | 2.84 | 0.0650 | 0.0807 | 0.0882 | 0.0882 | 0.0851 |
| 3 | 1.070 | 4.19 | 0.0996 | 0.0777 | 0.0661 | 0.0652 | 0.0655 |
| 4 | 1.047 | 6.00 | 0.0404 | 0.0387 | 0.0374 | 0.0390 | 0.0437 |
| 5 | 1.004 | 7.64 | 0.0873 | 0.0809 | 0.0787 | 0.0789 | 0.0771 |
| Sum |  |  | 0.3350 | 0.3299 | 0.3312 | 0.3358 | 0.3368 |

### The coupling and the temperature

| Gaussians' width (eV) | States per eV and atom at the Fermi level | λ in 39 atoms, at a fixed density of states |
| --- | --- | --- |
| 0.05 | 0.3550 | 0.335 |
| 0.1 | 0.3658 | 0.330 |
| 0.15 | 0.3680 | 0.331 |
| 0.2 | 0.3734 | 0.336 |
| 0.3 | 0.3902 | 0.337 |

The main supercell's patterns give 0.323, 0.337 and 0.334 at 0.15 eV, and their mean is λ = 0.331. Each group's standard deviation over the patterns, as a share of its mean, is 0.11, 0.16, 0.15, 0.16 and 0.11. Times its part of λ and over √3, these give 0.0039, 0.0084, 0.0056, 0.0034 and 0.0048, which in quadrature are the sampling error. The other errors are the average's largest change over the widths at which its mesh keeps half its density of states, and the density of states' error, given above:

| Sampling | Difference from the smaller cell, its sampling included | Gaussians' width in the average | In the density of states | In quadrature |
| --- | --- | --- | --- | --- |
| 0.012 | not tested | 0.006 | 0.001 | 0.014 |

At 47.99 K for each THz the groups' frequencies are 78, 136, 201, 288 and 367 K. Weighted by their parts of λ, their logarithmic mean is ω_log = 183 K and their root mean square is ω₂ = 235 K.

Allen and Dynes's formula is Tc = f₁ f₂ (ω_log/1.2) exp[−1.04 (1 + λ)/(λ − μ* (1 + 0.62 λ))], with f₁ = [1 + (λ/(2.46 (1 + 3.8 μ*)))^(3/2)]^(1/3) and f₂ = 1 + (ω₂/ω_log − 1) λ²/(λ² + (1.82 (1 + 6.3 μ*) ω₂/ω_log)²). It is zero where the denominator isn't positive. For μ* = 0.1 the denominator is 0.211, f₁ = 1.010 and f₂ = 1.002. In K, at λ and at the two ends of its bar:

| Coulomb repulsion μ*, a setting | At λ = 0.33 | At λ = 0.32 | At λ = 0.34 |
| --- | --- | --- | --- |
| 0 | 2.4 | 2.1 | 2.7 |
| 0.1 | 0.22 | 0.15 | 0.30 |
| 0.13 | 0.06 | 0.03 | 0.09 |
| 0.16 | under 0.01 | under 0.01 | 0.01 |

The electrons' heat capacity is γT, with γ = (π²k²/3) × 0.3550 per eV and atom × (1 + λ) = 1.114 mJ/K² for a mole of atoms.

The density's relative error, 0.003, moves both factors, and λ's other errors come to 0.014, so γ's bar is 0.837 × √(0.014² + [0.003 × (1 + 2λ)]²) = 0.012 mJ/K².

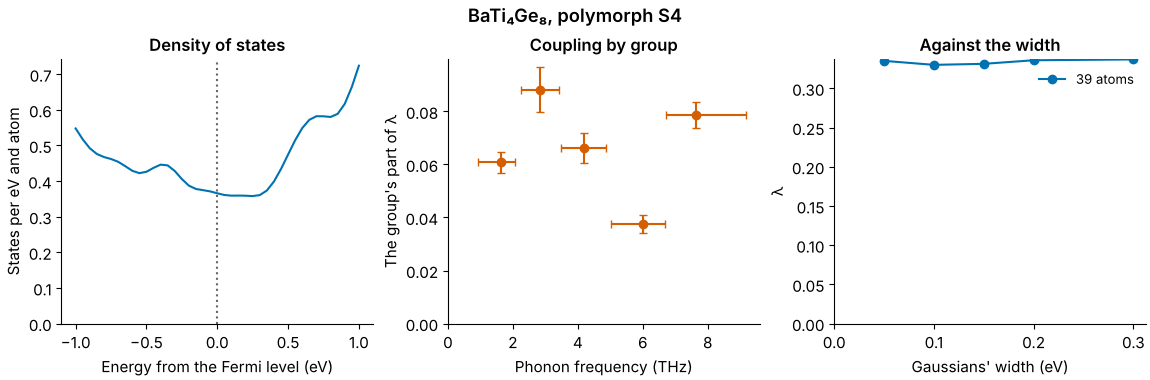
The density of states of both spins, with Gaussians of 0.1 eV (left). Each group of phonons' part of the coupling λ in the main supercell, with its range of frequencies and its sampling error (middle). The whole of λ against the width of the Gaussians that stand for the Fermi surface, at a fixed density of states (right).

### Limits

On this mesh pairs of different states have all the weight, so the states' own shifts add nothing to λ, which no bar covers.

The supercell is the primitive cell, so only the phonons at Γ are sampled, and no acoustic ones. No bar covers that, and it may be the largest error.

A supercell of 117 atoms wasn't run, so λ's change with the cell's size is untested.

The Coulomb repulsion μ* wasn't calculated, so the temperature is given for several settings, and always with the same mean phonon.

Every mode takes its group's mean correction to the stiffness, though the coupling itself softens the modes that couple most. Using the mean therefore tends to underestimate λ, which no bar covers.

The theory is isotropic and harmonic. Spin polarisation, spin fluctuations and spin–orbit coupling are left out, and no bar covers those or the functional's error.

### Wall time and hardware

Phonons by finite displacements in PET-MAD, supercells of 117 and 39 atoms: 1100 s of wall time on 16 virtual x86-64 CPUs (Intel(R) Xeon(R) Processor @ 2.80GHz), loading included
VASP, r²SCAN+rVV10, 39 atoms on 98 wave vectors: 3554 s of wall time on 60 virtual x86-64 CPUs
VASP, r²SCAN+rVV10, displaced supercell of 39 atoms on 21 wave vectors: a median of 720 s of wall time each over 30 runs, on 60 virtual x86-64 CPUs

## Molecular dynamics of BaTi4Ge8, polymorph S4

Classical molecular dynamics in a learned interatomic potential, by velocity Verlet with stochastic rescaling of the velocities and of the cell, which sample the constant-temperature, constant-pressure ensemble. It asks whether the structure survives heat, where it melts, and how its atoms move. The nuclei are classical, which overstates the heat capacity and the expansion of light or stiffly bound atoms near room temperature, and understates their motion. The potential has no explicit electrons. The runs last tens of picoseconds in small boxes, so surviving them shows that nothing happens quickly, and says nothing of slow decomposition.

### The box

Relaxed again in the learned potential, the cell has 39 atoms, with a = 3.716, b = 11.053 and c = 17.685 Å, α = 90.0°, β = 96.0° and γ = 90.0°. Its volume is 18.519 Å³ per atom, 0.2% more than in r²SCAN+rVV10. This is the smallest cell with its shortest edges, and all directions below refer to it.

| Atom | Element | x | y | z |
| --- | --- | --- | --- | --- |
| 1 | Ti | 0.8601 | 0.3311 | 0.7202 |
| 2 | Ti | 0.5562 | 0.3340 | 0.1124 |
| 3 | Ti | 0.1179 | 0.1673 | 0.2358 |
| 4 | Ti | 0.4780 | 0.1667 | 0.9559 |
| 5 | Ti | 0.8630 | 0.0000 | 0.7260 |
| 6 | Ti | 0.5588 | 0.0000 | 0.1175 |
| 7 | Ti | 0.1179 | 0.8327 | 0.2358 |
| 8 | Ti | 0.4780 | 0.8333 | 0.9559 |
| 9 | Ti | 0.8601 | 0.6689 | 0.7202 |
| 10 | Ti | 0.5562 | 0.6660 | 0.1124 |
| 11 | Ti | 0.1169 | 0.5000 | 0.2338 |
| 12 | Ti | 0.4766 | 0.5000 | 0.9533 |
| 13 | Ge | 0.3391 | 0.1634 | 0.6782 |
| 14 | Ge | 0.0451 | 0.1666 | 0.0902 |
| 15 | Ge | 0.6770 | 0.1805 | 0.3540 |
| 16 | Ge | 0.7933 | 0.1227 | 0.5867 |
| 17 | Ge | 0.6292 | 0.3369 | 0.2584 |
| 18 | Ge | 0.9941 | 0.3333 | 0.9881 |
| 19 | Ge | 0.9187 | 0.1668 | 0.8375 |
| 20 | Ge | 0.4185 | 0.3327 | 0.8369 |
| 21 | Ge | 0.3391 | 0.8366 | 0.6782 |
| 22 | Ge | 0.0451 | 0.8334 | 0.0902 |
| 23 | Ge | 0.6770 | 0.8195 | 0.3540 |
| 24 | Ge | 0.7933 | 0.8773 | 0.5867 |
| 25 | Ge | 0.6333 | 0.0000 | 0.2666 |
| 26 | Ge | 0.9950 | 0.0000 | 0.9901 |
| 27 | Ge | 0.9187 | 0.8332 | 0.8375 |
| 28 | Ge | 0.4199 | 0.0000 | 0.8398 |
| 29 | Ge | 0.3417 | 0.5000 | 0.6834 |
| 30 | Ge | 0.0443 | 0.5000 | 0.0885 |
| 31 | Ge | 0.6788 | 0.5000 | 0.3577 |
| 32 | Ge | 0.7964 | 0.5000 | 0.5929 |
| 33 | Ge | 0.6292 | 0.6631 | 0.2584 |
| 34 | Ge | 0.9941 | 0.6667 | 0.9881 |
| 35 | Ge | 0.9178 | 0.5000 | 0.8356 |
| 36 | Ge | 0.4185 | 0.6673 | 0.8369 |
| 37 | Ba | 0.2435 | 0.3255 | 0.4870 |
| 38 | Ba | 0.2221 | 0.0000 | 0.4443 |
| 39 | Ba | 0.2435 | 0.6745 | 0.4870 |

It was repeated 4×2×1 times, which gives 312 atoms and a box 14.8 Å wide at its narrowest. The time step was 3 fs, set by the lightest atom.

### Heating until it flows

Three independent runs began at 100 K and were heated at 20 K/ps at zero pressure, with the cell free to change size and shape. The first run's table has every element. Each row is a mean over 2 ps. An element's order is the projection of its 20 strongest Bragg amplitudes on those of the crystal at rest, Re Σ F(hkl) F₀(hkl)* / Σ |F₀(hkl)|². Vibration lowers it gently, and melting takes it to 0. Its move is the mean squared shift, in Å², of its atoms' mean positions since two rows before. The order counts as lost from where its mean over the atoms stays under 0.25, which sliding layers or turning groups can bring about too. The box flows from where every element's move stays over 1.5 Å².

| T (K) | Enthalpy (meV/atom) | V (Å³/atom) | Ti order | Ge order | Ba order | Mean order | Ti move | Ge move | Ba move |
| --- | --- | --- | --- | --- | --- | --- | --- | --- | --- |
| 120 | 0.0 | 18.576 | 1.00 | 0.99 | 0.99 | 0.99 | 0.00 | 0.00 | 0.00 |
| 160 | 9.3 | 18.615 | 0.99 | 0.98 | 0.99 | 0.99 | 0.00 | 0.00 | 0.00 |
| 199 | 20.4 | 18.685 | 0.99 | 0.98 | 0.99 | 0.98 | 0.00 | 0.00 | 0.00 |
| 239 | 32.0 | 18.716 | 0.99 | 0.98 | 0.99 | 0.98 | 0.00 | 0.00 | 0.01 |
| 279 | 41.6 | 18.689 | 0.99 | 0.98 | 0.98 | 0.98 | 0.00 | 0.00 | 0.00 |
| 319 | 52.3 | 18.710 | 0.98 | 0.97 | 0.98 | 0.98 | 0.00 | 0.00 | 0.00 |
| 358 | 60.7 | 18.760 | 0.98 | 0.97 | 0.98 | 0.98 | 0.00 | 0.00 | 0.00 |
| 398 | 73.4 | 18.794 | 0.98 | 0.97 | 0.98 | 0.97 | 0.00 | 0.00 | 0.00 |
| 438 | 83.4 | 18.814 | 0.98 | 0.97 | 0.98 | 0.97 | 0.00 | 0.00 | 0.00 |
| 478 | 91.5 | 18.835 | 0.98 | 0.96 | 0.97 | 0.97 | 0.00 | 0.00 | 0.01 |
| 518 | 101.0 | 18.791 | 0.97 | 0.96 | 0.97 | 0.96 | 0.00 | 0.00 | 0.01 |
| 557 | 118.0 | 18.925 | 0.97 | 0.95 | 0.97 | 0.96 | 0.00 | 0.02 | 0.09 |
| 597 | 128.0 | 18.986 | 0.97 | 0.94 | 0.94 | 0.95 | 0.00 | 0.06 | 0.33 |
| 637 | 132.4 | 18.960 | 0.96 | 0.93 | 0.95 | 0.94 | 0.00 | 0.02 | 0.09 |
| 677 | 145.7 | 18.960 | 0.96 | 0.93 | 0.94 | 0.94 | 0.00 | 0.00 | 0.00 |
| 716 | 153.4 | 19.033 | 0.96 | 0.93 | 0.95 | 0.94 | 0.00 | 0.00 | 0.01 |
| 756 | 167.5 | 19.121 | 0.95 | 0.92 | 0.94 | 0.93 | 0.00 | 0.00 | 0.01 |
| 796 | 179.9 | 19.139 | 0.95 | 0.92 | 0.94 | 0.93 | 0.00 | 0.00 | 0.01 |
| 836 | 188.9 | 19.117 | 0.95 | 0.91 | 0.93 | 0.92 | 0.00 | 0.00 | 0.01 |
| 876 | 198.4 | 19.067 | 0.95 | 0.91 | 0.94 | 0.93 | 0.00 | 0.00 | 0.02 |
| 915 | 211.9 | 19.157 | 0.94 | 0.91 | 0.94 | 0.92 | 0.00 | 0.00 | 0.01 |
| 955 | 224.2 | 19.177 | 0.94 | 0.90 | 0.92 | 0.91 | 0.00 | 0.00 | 0.02 |
| 995 | 232.6 | 19.285 | 0.94 | 0.91 | 0.93 | 0.92 | 0.00 | 0.00 | 0.01 |
| 1035 | 251.8 | 19.319 | 0.92 | 0.90 | 0.94 | 0.91 | 0.00 | 0.02 | 0.12 |
| 1074 | 266.7 | 19.421 | 0.92 | 0.89 | 0.93 | 0.90 | 0.00 | 0.01 | 0.03 |
| 1114 | 266.7 | 19.457 | 0.93 | 0.88 | 0.92 | 0.90 | 0.00 | 0.02 | 0.11 |
| 1154 | 288.4 | 19.600 | 0.92 | 0.87 | 0.91 | 0.89 | 0.00 | 0.01 | 0.06 |
| 1194 | 313.9 | 19.613 | 0.91 | 0.87 | 0.91 | 0.89 | 0.00 | 0.01 | 0.07 |
| 1234 | 301.0 | 19.608 | 0.92 | 0.88 | 0.92 | 0.89 | 0.00 | 0.01 | 0.05 |
| 1273 | 308.7 | 19.469 | 0.91 | 0.88 | 0.92 | 0.89 | 0.00 | 0.01 | 0.04 |
| 1313 | 325.9 | 19.655 | 0.91 | 0.86 | 0.91 | 0.88 | 0.00 | 0.02 | 0.06 |
| 1353 | 364.0 | 19.782 | 0.89 | 0.85 | 0.90 | 0.86 | 0.00 | 0.02 | 0.04 |
| 1393 | 362.7 | 19.759 | 0.90 | 0.86 | 0.92 | 0.88 | 0.01 | 0.06 | 0.25 |
| 1433 | 375.8 | 19.857 | 0.88 | 0.84 | 0.89 | 0.86 | 0.01 | 0.03 | 0.12 |
| 1472 | 383.4 | 19.733 | 0.89 | 0.83 | 0.90 | 0.85 | 0.01 | 0.04 | 0.22 |
| 1512 | 392.8 | 19.833 | 0.89 | 0.84 | 0.90 | 0.86 | 0.01 | 0.03 | 0.11 |
| 1552 | 420.4 | 20.011 | 0.87 | 0.81 | 0.87 | 0.84 | 0.01 | 0.07 | 0.31 |
| 1592 | 424.5 | 20.111 | 0.87 | 0.80 | 0.88 | 0.82 | 0.01 | 0.03 | 0.16 |
| 1631 | 438.5 | 20.045 | 0.86 | 0.77 | 0.83 | 0.80 | 0.01 | 0.11 | 0.40 |
| 1671 | 461.4 | 20.171 | 0.85 | 0.77 | 0.84 | 0.80 | 0.01 | 0.04 | 0.18 |
| 1711 | 493.4 | 20.422 | 0.84 | 0.75 | 0.80 | 0.78 | 0.02 | 0.17 | 0.69 |
| 1751 | 499.0 | 20.422 | 0.83 | 0.74 | 0.73 | 0.77 | 0.02 | 0.23 | 0.76 |
| 1791 | 532.1 | 20.516 | 0.77 | 0.66 | 0.54 | 0.68 | 0.10 | 0.66 | 1.30 |
| 1830 | 566.4 | 20.976 | 0.72 | 0.55 | 0.45 | 0.59 | 0.22 | 1.48 | 3.33 |
| 1870 | 640.0 | 21.695 | 0.53 | 0.34 | 0.35 | 0.40 | 0.52 | 3.10 | 5.07 |
| 1910 | 712.0 | 22.301 | 0.21 | 0.09 | 0.08 | 0.13 | 2.37 | 5.92 | 6.01 |
| 1950 | 718.8 | 22.139 | 0.05 | 0.00 | 0.16 | 0.03 | 6.05 | 9.99 | 10.07 |
| 1989 | 723.1 | 22.529 | 0.02 | 0.00 | 0.05 | 0.01 | 8.63 | 12.64 | 10.32 |
| 2029 | 772.2 | 22.803 | 0.01 | 0.00 | 0.08 | 0.01 | 7.63 | 12.10 | 8.87 |
| 2069 | 799.5 | 23.224 | 0.03 | 0.00 | -0.01 | 0.00 | 6.45 | 14.57 | 9.65 |

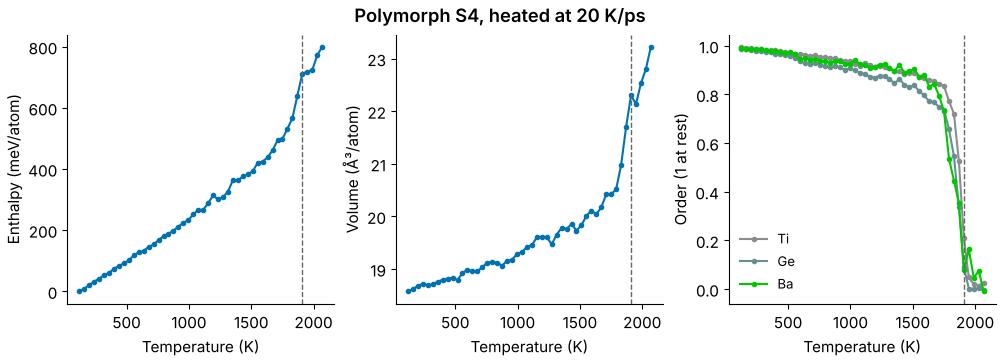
The enthalpy (from the first point), volume and each element's order as polymorph S4 is heated at 20 K/ps in the learned potential. The dashed line, at 1910 K, is where the order's mean over the atoms falls under 0.25 for good.

Heated at 20 K/ps, the crystal lost its order at about 1910 K and flowed from there. A perfect crystal with no surface superheats at this rate, so it would melt below where it flowed.

Another run, with the order's mean over the atoms, and the least move among the elements:

| T (K) | Enthalpy (meV/atom) | V (Å³/atom) | Mean order | Move |
| --- | --- | --- | --- | --- |
| 120 | 0.0 | 18.585 | 0.99 | 0.00 |
| 160 | 10.0 | 18.596 | 0.99 | 0.00 |
| 199 | 21.5 | 18.662 | 0.99 | 0.00 |
| 239 | 31.2 | 18.712 | 0.98 | 0.00 |
| 279 | 40.9 | 18.719 | 0.98 | 0.00 |
| 319 | 54.0 | 18.769 | 0.98 | 0.00 |
| 358 | 64.3 | 18.781 | 0.98 | 0.00 |
| 398 | 68.3 | 18.773 | 0.97 | 0.00 |
| 438 | 86.0 | 18.840 | 0.97 | 0.00 |
| 478 | 92.8 | 18.865 | 0.96 | 0.00 |
| 518 | 102.4 | 18.824 | 0.95 | 0.01 |
| 557 | 112.9 | 18.902 | 0.95 | 0.00 |
| 597 | 124.2 | 18.891 | 0.95 | 0.00 |
| 637 | 130.6 | 18.990 | 0.94 | 0.00 |
| 677 | 146.4 | 19.008 | 0.94 | 0.00 |
| 716 | 158.1 | 19.054 | 0.94 | 0.00 |
| 756 | 176.8 | 19.089 | 0.93 | 0.00 |
| 796 | 178.4 | 19.038 | 0.93 | 0.00 |
| 836 | 183.0 | 19.203 | 0.92 | 0.00 |
| 876 | 205.5 | 19.235 | 0.92 | 0.00 |
| 915 | 221.4 | 19.202 | 0.92 | 0.00 |
| 955 | 228.7 | 19.275 | 0.91 | 0.00 |
| 995 | 236.0 | 19.336 | 0.91 | 0.00 |
| 1035 | 246.0 | 19.329 | 0.91 | 0.00 |
| 1074 | 269.2 | 19.512 | 0.90 | 0.00 |
| 1114 | 280.6 | 19.455 | 0.90 | 0.00 |
| 1154 | 288.1 | 19.518 | 0.90 | 0.00 |
| 1194 | 294.0 | 19.511 | 0.89 | 0.00 |
| 1234 | 322.3 | 19.652 | 0.87 | 0.00 |
| 1273 | 329.0 | 19.609 | 0.87 | 0.00 |
| 1313 | 341.8 | 19.740 | 0.87 | 0.00 |
| 1353 | 347.8 | 19.714 | 0.87 | 0.00 |
| 1393 | 349.4 | 19.759 | 0.88 | 0.00 |
| 1433 | 386.6 | 19.911 | 0.85 | 0.00 |
| 1472 | 390.7 | 19.827 | 0.85 | 0.01 |
| 1512 | 405.5 | 19.814 | 0.85 | 0.01 |
| 1552 | 409.7 | 19.882 | 0.85 | 0.01 |
| 1592 | 433.3 | 19.925 | 0.84 | 0.01 |
| 1631 | 453.3 | 20.142 | 0.81 | 0.01 |
| 1671 | 456.6 | 20.288 | 0.81 | 0.02 |
| 1711 | 472.0 | 20.266 | 0.82 | 0.01 |
| 1751 | 502.6 | 20.496 | 0.76 | 0.03 |
| 1791 | 564.4 | 20.889 | 0.61 | 0.20 |
| 1830 | 604.2 | 21.196 | 0.43 | 0.79 |
| 1870 | 667.0 | 21.955 | 0.14 | 2.29 |
| 1910 | 689.4 | 22.183 | 0.06 | 4.62 |
| 1950 | 744.0 | 22.555 | 0.03 | 6.35 |
| 1989 | 773.8 | 22.899 | 0.02 | 8.42 |
| 2029 | 763.6 | 22.560 | 0.00 | 7.21 |

Another run, with the order's mean over the atoms, and the least move among the elements:

| T (K) | Enthalpy (meV/atom) | V (Å³/atom) | Mean order | Move |
| --- | --- | --- | --- | --- |
| 120 | 0.0 | 18.576 | 0.99 | 0.00 |
| 160 | 11.4 | 18.651 | 0.99 | 0.00 |
| 199 | 21.8 | 18.649 | 0.99 | 0.00 |
| 239 | 34.5 | 18.693 | 0.98 | 0.00 |
| 279 | 41.2 | 18.693 | 0.98 | 0.00 |
| 319 | 53.9 | 18.742 | 0.98 | 0.00 |
| 358 | 64.4 | 18.774 | 0.98 | 0.00 |
| 398 | 72.7 | 18.820 | 0.97 | 0.00 |
| 438 | 86.1 | 18.844 | 0.97 | 0.00 |
| 478 | 94.5 | 18.898 | 0.97 | 0.00 |
| 518 | 108.2 | 18.884 | 0.96 | 0.00 |
| 557 | 115.8 | 18.955 | 0.96 | 0.00 |
| 597 | 127.3 | 18.978 | 0.96 | 0.00 |
| 637 | 127.7 | 18.982 | 0.95 | 0.00 |
| 677 | 147.2 | 18.995 | 0.94 | 0.00 |
| 716 | 161.1 | 19.097 | 0.94 | 0.00 |
| 756 | 173.5 | 19.126 | 0.94 | 0.00 |
| 796 | 172.5 | 19.158 | 0.93 | 0.00 |
| 836 | 190.4 | 19.161 | 0.93 | 0.00 |
| 876 | 211.8 | 19.219 | 0.92 | 0.00 |
| 915 | 218.5 | 19.241 | 0.92 | 0.00 |
| 955 | 227.2 | 19.360 | 0.92 | 0.00 |
| 995 | 233.4 | 19.332 | 0.92 | 0.00 |
| 1035 | 246.4 | 19.377 | 0.92 | 0.00 |
| 1074 | 258.6 | 19.375 | 0.90 | 0.00 |
| 1114 | 271.0 | 19.414 | 0.91 | 0.00 |
| 1154 | 289.6 | 19.454 | 0.89 | 0.00 |
| 1194 | 307.5 | 19.585 | 0.89 | 0.00 |
| 1234 | 311.5 | 19.572 | 0.89 | 0.00 |
| 1273 | 318.4 | 19.525 | 0.89 | 0.00 |
| 1313 | 334.9 | 19.618 | 0.88 | 0.00 |
| 1353 | 342.3 | 19.636 | 0.87 | 0.00 |
| 1393 | 349.3 | 19.726 | 0.87 | 0.00 |
| 1433 | 376.9 | 19.838 | 0.86 | 0.00 |
| 1472 | 391.8 | 19.921 | 0.86 | 0.01 |
| 1512 | 421.4 | 20.104 | 0.84 | 0.01 |
| 1552 | 448.9 | 20.204 | 0.81 | 0.01 |
| 1592 | 438.0 | 20.072 | 0.82 | 0.01 |
| 1631 | 428.6 | 19.996 | 0.84 | 0.01 |
| 1671 | 462.6 | 20.272 | 0.82 | 0.01 |
| 1711 | 472.9 | 20.186 | 0.80 | 0.01 |
| 1751 | 491.3 | 20.340 | 0.79 | 0.02 |
| 1791 | 543.5 | 20.686 | 0.70 | 0.04 |
| 1830 | 573.8 | 20.856 | 0.64 | 0.07 |
| 1870 | 601.4 | 21.123 | 0.51 | 0.21 |
| 1910 | 669.2 | 21.626 | 0.21 | 1.41 |
| 1950 | 723.4 | 22.061 | 0.05 | 4.08 |
| 1989 | 762.1 | 22.447 | 0.03 | 7.27 |
| 2029 | 765.8 | 22.867 | 0.00 | 10.29 |
| 2069 | 762.8 | 22.553 | 0.01 | 8.59 |
| 2109 | 778.4 | 22.219 | 0.02 | 7.64 |

Read in the same way, the runs give:

| Run | Order lost (K) | Flows (K) |
| --- | --- | --- |
| 1 | 1910 | 1910 |
| 2 | 1870 | 1870 |
| 3 | 1910 | 1950 |

Over 3 independent heating runs the order was lost at 1897 ± 20 K. That error is the runs' scatter, and leaves out the potential's own. It is the standard error of the mean, or half the step between rows if that is larger.

### The crystal beside its own melt

A second copy of the box was melted, and cooled to 1350 K. That melt and the crystal were each followed there for 8 ps at zero pressure. The enthalpy is from the crystal at rest. Errors are from five blocks, and are doubled, since blocks so short are correlated.

|  | Enthalpy (meV/atom) | V (Å³/atom) |
| --- | --- | --- |
| Crystal | 373.5 ± 3.7 | 19.749 ± 0.089 |
| Melt | 522.7 ± 3.0 | 21.251 ± 0.081 |

So the heat of melting at that temperature is 522.7 − 373.5 = 149 ± 5 meV per atom, and the volume changes by 21.251/19.749 − 1 = 8%. A melt that is thick at that temperature may not have had time to settle, which those errors leave out.

A surface takes away the barrier to melting, so such a melt was stacked on a slab of the crystal 36.1 Å thick, cut across the c axis where that leaves the least dipole. That gave 936 atoms, 57.0 Å long, with two interfaces of 342 Å². Copies settled for 4 ps at each temperature and then ran for 40 ps at zero pressure. Melting takes up heat and freezing gives it out, so the enthalpy shows which side grows. The table has it in meV per atom, from the mean of each run's first three values.

| Time (ps) | 1070 K | 1200 K | 1340 K | 1470 K | 1600 K | 1740 K |
| --- | --- | --- | --- | --- | --- | --- |
| 1 | 0.0 | 6.0 | -0.5 | 4.8 | -2.8 | -14.9 |
| 3 | 0.6 | -1.6 | 2.7 | 4.3 | 5.3 | -1.7 |
| 5 | -0.6 | -4.4 | -2.2 | -9.1 | -2.4 | 16.5 |
| 7 | -5.3 | -6.5 | 0.5 | -11.6 | 7.6 | 24.3 |
| 9 | -9.3 | 4.5 | 3.9 | -3.4 | -6.2 | 36.8 |
| 11 | -6.7 | -9.5 | 2.2 | -10.5 | 1.5 | 21.8 |
| 13 | -8.6 | -11.3 | -4.0 | -8.3 | 17.9 | 18.5 |
| 15 | -16.8 | 1.2 | 6.3 | -3.9 | 24.1 | 18.1 |
| 17 | -16.7 | -10.8 | -4.3 | -12.0 | 21.7 | 25.8 |
| 19 | -16.9 | 0.3 | -8.8 | -10.4 | 32.2 | 18.1 |
| 21 | -12.2 | 0.6 | -9.3 | -9.9 | 48.3 | 23.2 |
| 23 | -17.9 | -2.2 | -2.2 | -12.3 | 51.2 | 20.8 |
| 25 | -18.1 | 0.2 | -6.8 | -9.2 | 43.3 | 22.2 |
| 27 | -9.2 | 3.1 | -12.8 | -11.7 | 52.8 | 22.3 |
| 29 | -10.8 | 2.0 | -6.7 | -3.2 | 50.6 | 19.7 |
| 31 | -12.5 | -12.6 | -2.7 | 8.5 | 56.0 | 26.6 |
| 33 | -9.4 | -2.2 | -5.2 | 5.1 | 58.2 | 35.9 |
| 35 | -12.6 | -11.1 | -7.9 | 9.1 | 73.0 | 34.5 |
| 37 | -19.3 | -16.9 | -12.8 | 2.0 | 69.4 | 25.9 |
| 39 | -15.2 | -10.7 | 1.3 | 6.6 | 53.4 | 21.7 |

The mean of the last three values, over the heat of melting of 149 meV per atom, is the run's rise, which is about the share of the box that melted between those times. It misses what melted sooner, so it can be small in a hot run whose slab has gone. Its error is from the scatter between successive values, taken 1.6 times since they are correlated. The table also gives the share of each element's atoms in the slab that ended within 1.5 Å of where they began, and the share of the melt's atoms within 0.7 Å of the crystal's lattice, carried on beyond its faces, at the start and at the end. A run melts if its rise is over 6% and over twice its error. If instead no element kept 30% of its places, its slab counts as gone, by melting while it settled, provided that a colder run melted. Otherwise it has only left its places, as sliding would do too. It grows if half the melt ends on the lattice, or if the enthalpy fell by 6% and the share on the lattice rose by 10 points, since a cold melt also gives out heat by relaxing.

| T (K) | Rise (%) | Ti kept (%) | Ge kept (%) | Ba kept (%) | Melt on the lattice (%) | Verdict |
| --- | --- | --- | --- | --- | --- | --- |
| 1070 | -11 ± 3 | 92 | 90 | 94 | 5 to 6 | steady |
| 1200 | -9 ± 5 | 90 | 89 | 94 | 4 to 4 | steady |
| 1340 | -4 ± 4 | 89 | 78 | 52 | 2 to 4 | steady |
| 1470 | 4 ± 4 | 81 | 62 | 50 | 3 to 5 | steady |
| 1600 | 44 ± 6 | 36 | 18 | 4 | 5 to 6 | melts |
| 1740 | 18 ± 5 | 1 | 2 | 0 | 3 to 5 | melts |

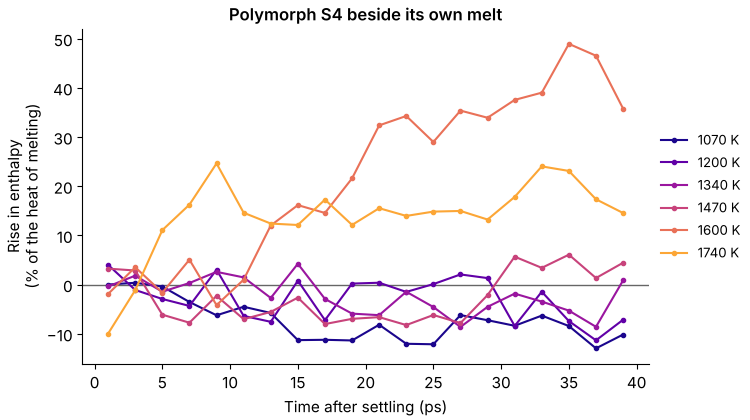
The enthalpy of a box of polymorph S4 and its melt against time, at 6 temperatures, from each run's start and as a share of the heat of melting. A rising line is melting, and a falling one is growth or a relaxing melt. A level line is a slab that neither melts nor grows, or one that has already gone.

Beside its own melt it melted from 1600 K, and at 1470 K did not clearly melt in 40 ps. It was never seen to grow, so the melting point may be well below 1600 K, and below runs in which the slab stood. A complex crystal grows far more slowly than it melts, and a slab this thin can melt a little below the bulk. This is melting to a liquid of the same composition, and a real sample may first split into other compounds, which takes longer than any of these runs.

### Runs at fixed temperatures

Independent runs began from the crystal at rest. Each settled for 10 ps and was measured for 20 ps at zero pressure, and then ran for 20 ps in its mean cell with a weak thermostat, so that the vibrations are undisturbed. The temperatures were chosen from the runs above. The enthalpy is measured from the crystal at rest, and errors are from five blocks.

| T set (K) | T found (K) | Enthalpy (meV/atom) | V (Å³/atom) | a (Å) | b (Å) | c (Å) | α (°) | β (°) | γ (°) |
| --- | --- | --- | --- | --- | --- | --- | --- | --- | --- |
| 300 | 302 | 76.1 ± 0.4 | 18.711 ± 0.005 | 3.720 ± 0.001 | 11.065 ± 0.004 | 17.823 ± 0.007 | 89.98 ± 0.06 | 95.98 ± 0.02 | 89.98 ± 0.02 |
| 600 | 599 | 156.3 ± 0.8 | 18.944 ± 0.011 | 3.737 ± 0.003 | 11.126 ± 0.004 | 17.870 ± 0.006 | 90.01 ± 0.12 | 96.01 ± 0.06 | 90.00 ± 0.04 |
| 900 | 905 | 242.7 ± 2.4 | 19.242 ± 0.019 | 3.750 ± 0.002 | 11.173 ± 0.009 | 18.010 ± 0.018 | 89.98 ± 0.07 | 95.99 ± 0.08 | 90.06 ± 0.04 |
| 1175 | 1162 | 319.0 ± 2.3 | 19.491 ± 0.012 | 3.774 ± 0.005 | 11.238 ± 0.014 | 18.022 ± 0.028 | 89.94 ± 0.09 | 95.92 ± 0.10 | 89.98 ± 0.10 |
| 1475 | 1491 | 431.2 ± 8.9 | 19.960 ± 0.059 | 3.790 ± 0.007 | 11.360 ± 0.012 | 18.177 ± 0.040 | 89.97 ± 0.27 | 95.75 ± 0.21 | 90.06 ± 0.01 |

A run that is still changing shows a drift. These are successive tenths of each measured stretch, as the enthalpy in meV per atom and V in Å³ per atom.

| Tenth | 300 K | 600 K | 900 K | 1175 K | 1475 K |
| --- | --- | --- | --- | --- | --- |
| 1 | 76.9, 18.704 | 153.4, 18.925 | 234.3, 19.209 | 322.8, 19.506 | 419.7, 19.867 |
| 2 | 78.4, 18.740 | 158.8, 18.966 | 238.4, 19.237 | 319.6, 19.532 | 424.6, 19.859 |
| 3 | 77.9, 18.695 | 156.7, 18.921 | 234.7, 19.148 | 308.2, 19.484 | 400.6, 19.737 |
| 4 | 74.6, 18.696 | 150.8, 18.950 | 245.6, 19.209 | 321.9, 19.412 | 408.2, 19.858 |
| 5 | 73.8, 18.702 | 155.8, 18.970 | 241.6, 19.243 | 322.5, 19.469 | 433.9, 19.984 |
| 6 | 76.7, 18.709 | 160.4, 18.997 | 242.2, 19.274 | 329.9, 19.521 | 429.4, 19.976 |
| 7 | 74.3, 18.690 | 154.6, 18.947 | 244.4, 19.277 | 317.6, 19.578 | 461.9, 20.009 |
| 8 | 76.2, 18.744 | 157.3, 18.934 | 244.3, 19.244 | 308.5, 19.413 | 453.9, 20.050 |
| 9 | 75.1, 18.716 | 155.6, 18.907 | 253.9, 19.298 | 315.5, 19.445 | 445.4, 20.083 |
| 10 | 76.5, 18.709 | 159.4, 18.925 | 248.1, 19.285 | 323.4, 19.550 | 434.3, 20.170 |

Straight lines were put through the runs at 300, 600, 900 and 1175 K. They take the two coldest runs, and further ones for as long as the framework stands, no element diffuses and the relaxed frame stays within 3 meV per atom of the coldest's (below). A line's slope is Σ (T − T̄) y / Σ (T − T̄)², where T is the temperature found and Σ (T − T̄)² = 417018 K². With y = ln V, the volume's expansion is 19.955/417018 = 48 ± 2 × 10⁻⁶/K. The same for a, b and c gives 16 ± 2, 18 ± 1 and 14 ± 3 × 10⁻⁶/K. With y the enthalpy in meV, the heat capacity is 117725/417018 = 0.2823 meV/K per atom, or 3.28 ± 0.05 k. The errors are from the blocks' errors, or from the points' scatter about the line where that is larger. These are means over that range with classical nuclei, and a classical harmonic crystal has exactly 3 k.

### Whether it survives

The last frame of each run was relaxed at 0 K, cell and all. A crystal that only vibrated returns to its starting energy, one that gathered defects ends above it, and an end below it is a lower structure or distortion that this box can hold. The framework counts as standing if the order's mean over the atoms is over 0.2 and some element's is over 0.3.

| T (K) | Ti order | Ge order | Ba order | Mean order | Relaxed energy (meV/atom) | Relaxed V (Å³/atom) | Atoms off their sites |
| --- | --- | --- | --- | --- | --- | --- | --- |
| 300 | 0.98 | 0.96 | 0.96 | 0.97 | -3.2 | 18.500 | 8 Ge, 12 Ba |
| 600 | 0.96 | 0.93 | 0.95 | 0.95 | -3.2 | 18.499 | 8 Ge, 12 Ba |
| 900 | 0.94 | 0.91 | 0.94 | 0.92 | -3.2 | 18.501 | 8 Ge, 12 Ba |
| 1175 | 0.92 | 0.87 | 0.91 | 0.89 | -3.2 | 18.500 | 8 Ge, 12 Ba |
| 1475 | 0.88 | 0.82 | 0.84 | 0.84 | 4.7 | 18.618 | 9 Ge, 10 Ba |

The framework stood for 50 ps at 300, 600, 900, 1175 and 1475 K. That from 900 K ended 3.2 meV per atom below the starting structure, with 20 atoms more than 0.7 Å from any starting site of their element, and 300, 600 and 1175 K gave a lower state too. That from 1475 K ended 4.7 meV per atom above the starting structure, with 19 atoms more than 0.7 Å from any starting site of their element. Ge changed place at 1475 K without travelling far, whether by hops, by groups that turn or by a part that slid. Most Ba atoms were at some time over 1 Å from their first site at 1475 K, though no D was resolved. Wide swings, groups that turn or tilt, and a few hops can each do that.

### Thermal motion

The atoms' paths were followed over the last 40 ps of each run.

The mean squared displacement of Ti, in Å²:

| Time (ps) | 300 K | 600 K | 900 K | 1175 K | 1475 K |
| --- | --- | --- | --- | --- | --- |
| 0.05 | 0.028 | 0.057 | 0.087 | 0.114 | 0.150 |
| 0.10 | 0.038 | 0.083 | 0.135 | 0.189 | 0.270 |
| 0.15 | 0.032 | 0.070 | 0.118 | 0.171 | 0.266 |
| 0.26 | 0.031 | 0.071 | 0.123 | 0.182 | 0.294 |
| 0.46 | 0.031 | 0.068 | 0.110 | 0.159 | 0.251 |
| 0.77 | 0.029 | 0.063 | 0.106 | 0.157 | 0.255 |
| 1.33 | 0.031 | 0.068 | 0.114 | 0.168 | 0.257 |
| 2.29 | 0.030 | 0.066 | 0.113 | 0.165 | 0.261 |
| 3.98 | 0.031 | 0.066 | 0.110 | 0.159 | 0.261 |
| 6.02 | 0.030 | 0.066 | 0.109 | 0.160 | 0.264 |
| 8.01 | 0.032 | 0.066 | 0.107 | 0.160 | 0.264 |
| 10.00 | 0.031 | 0.064 | 0.110 | 0.160 | 0.261 |
| 11.98 | 0.032 | 0.068 | 0.111 | 0.159 | 0.259 |
| 13.97 | 0.030 | 0.071 | 0.112 | 0.158 | 0.265 |
| 16.01 | 0.031 | 0.067 | 0.114 | 0.158 | 0.261 |

The mean squared displacement of Ge, in Å²:

| Time (ps) | 300 K | 600 K | 900 K | 1175 K | 1475 K |
| --- | --- | --- | --- | --- | --- |
| 0.05 | 0.022 | 0.043 | 0.066 | 0.086 | 0.111 |
| 0.10 | 0.048 | 0.098 | 0.153 | 0.208 | 0.279 |
| 0.15 | 0.054 | 0.114 | 0.184 | 0.256 | 0.364 |
| 0.26 | 0.046 | 0.099 | 0.169 | 0.248 | 0.392 |
| 0.46 | 0.040 | 0.089 | 0.148 | 0.221 | 0.378 |
| 0.77 | 0.038 | 0.084 | 0.145 | 0.218 | 0.402 |
| 1.33 | 0.040 | 0.091 | 0.153 | 0.231 | 0.435 |
| 2.29 | 0.038 | 0.087 | 0.153 | 0.231 | 0.484 |
| 3.98 | 0.040 | 0.087 | 0.150 | 0.225 | 0.560 |
| 6.02 | 0.041 | 0.087 | 0.149 | 0.232 | 0.646 |
| 8.01 | 0.041 | 0.090 | 0.147 | 0.233 | 0.719 |
| 10.00 | 0.040 | 0.087 | 0.150 | 0.230 | 0.744 |
| 11.98 | 0.040 | 0.090 | 0.150 | 0.235 | 0.810 |
| 13.97 | 0.039 | 0.089 | 0.148 | 0.231 | 0.887 |
| 16.01 | 0.039 | 0.087 | 0.151 | 0.233 | 0.907 |

The mean squared displacement of Ba, in Å²:

| Time (ps) | 300 K | 600 K | 900 K | 1175 K | 1475 K |
| --- | --- | --- | --- | --- | --- |
| 0.05 | 0.014 | 0.027 | 0.040 | 0.054 | 0.068 |
| 0.10 | 0.047 | 0.091 | 0.132 | 0.180 | 0.228 |
| 0.15 | 0.079 | 0.154 | 0.227 | 0.312 | 0.403 |
| 0.26 | 0.104 | 0.209 | 0.315 | 0.450 | 0.625 |
| 0.46 | 0.074 | 0.174 | 0.292 | 0.467 | 0.753 |
| 0.77 | 0.060 | 0.134 | 0.242 | 0.399 | 0.770 |
| 1.33 | 0.072 | 0.157 | 0.256 | 0.431 | 0.857 |
| 2.29 | 0.063 | 0.154 | 0.261 | 0.435 | 0.980 |
| 3.98 | 0.068 | 0.146 | 0.264 | 0.454 | 1.121 |
| 6.02 | 0.067 | 0.155 | 0.268 | 0.478 | 1.207 |
| 8.01 | 0.075 | 0.157 | 0.256 | 0.508 | 1.230 |
| 10.00 | 0.071 | 0.145 | 0.249 | 0.470 | 1.269 |
| 11.98 | 0.062 | 0.152 | 0.241 | 0.515 | 1.328 |
| 13.97 | 0.072 | 0.156 | 0.258 | 0.496 | 1.381 |
| 16.01 | 0.068 | 0.153 | 0.253 | 0.486 | 1.370 |

U is the variance of an atom's position along one direction, for the atoms that kept to one site, with their mean position over each picosecond within 1 Å of it, and B = 8π²U is the thermal factor that diffraction would measure. Their errors are from the scatter among copies of one site, and from how far the run was off its temperature, and are doubled, since the copies don't move independently. The counts and the furthest move compare an atom's mean position in the last picosecond with that in the first, so they leave out vibration and fast turning. D is a sixth of the slope of the mean squared displacement, between a tenth and four tenths of the run. It is resolved if it's over three times its error, from resampling the atoms, and ten atoms went beyond 2 Å, or if it's over twice its error and five went beyond 6 Å. The element then diffuses if two went beyond 6 Å, and otherwise D is an upper limit. Short of that, it changes place if any atom went beyond 2 Å, and strays if over a quarter of its atoms didn't keep to one site. Otherwise it vibrates, off its site if half its atoms ended over 0.5 Å from any.

| T (K) | Element | Atoms | Kept one site | Median from a site (Å) | U (Å²) | B (Å²) | Over 2 Å | Over 6 Å | Furthest (Å) | D (cm²/s) | Verdict |
| --- | --- | --- | --- | --- | --- | --- | --- | --- | --- | --- | --- |
| 300 | Ti | 96 | 96 | 0.04 | 0.0051 ± 0.0001 | 0.40 ± 0.01 | 0 | 0 | 0.0 | not resolved | vibrates |
| 300 | Ge | 192 | 188 | 0.04 | 0.0067 ± 0.0001 | 0.53 ± 0.01 | 0 | 0 | 0.1 | not resolved | vibrates |
| 300 | Ba | 24 | 22 | 0.50 | 0.0114 ± 0.0007 | 0.90 ± 0.06 | 0 | 0 | 0.1 | not resolved | vibrates |
| 600 | Ti | 96 | 96 | 0.05 | 0.0112 ± 0.0002 | 0.88 ± 0.01 | 0 | 0 | 0.1 | not resolved | vibrates |
| 600 | Ge | 192 | 185 | 0.05 | 0.0145 ± 0.0001 | 1.14 ± 0.01 | 0 | 0 | 0.2 | not resolved | vibrates |
| 600 | Ba | 24 | 20 | 0.52 | 0.0251 ± 0.0013 | 1.99 ± 0.10 | 0 | 0 | 0.3 | not resolved | vibrates off its site |
| 900 | Ti | 96 | 96 | 0.05 | 0.0185 ± 0.0003 | 1.46 ± 0.03 | 0 | 0 | 0.1 | not resolved | vibrates |
| 900 | Ge | 192 | 184 | 0.06 | 0.0242 ± 0.0004 | 1.91 ± 0.03 | 0 | 0 | 0.2 | not resolved | vibrates |
| 900 | Ba | 24 | 20 | 0.45 | 0.0415 ± 0.0014 | 3.27 ± 0.11 | 0 | 0 | 0.3 | not resolved | vibrates |
| 1175 | Ti | 96 | 96 | 0.06 | 0.0267 ± 0.0007 | 2.11 ± 0.05 | 0 | 0 | 0.2 | not resolved | vibrates |
| 1175 | Ge | 192 | 182 | 0.07 | 0.0373 ± 0.0009 | 2.94 ± 0.07 | 0 | 0 | 1.0 | not resolved | vibrates |
| 1175 | Ba | 24 | 20 | 0.40 | 0.0828 ± 0.0036 | 6.54 ± 0.28 | 0 | 0 | 1.2 | not resolved | vibrates |
| 1475 | Ti | 96 | 96 | 0.09 | 0.0432 ± 0.0011 | 3.41 ± 0.08 | 0 | 0 | 0.3 | not resolved | vibrates |
| 1475 | Ge | 192 | 156 | 0.10 | 0.0530 ± 0.0015 | 4.18 ± 0.12 | 12 | 0 | 4.2 | at most 4.80e-7 ± 1.33e-7 | changes place |
| 1475 | Ba | 24 | 7 | 0.43 | 0.1478 ± 0.0100 | 11.67 ± 0.79 | 0 | 0 | 1.5 | not resolved | strays |

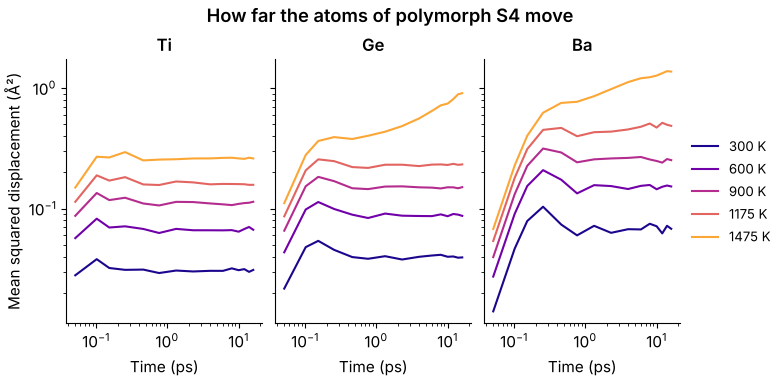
Each element's mean squared displacement against time in polymorph S4, with no defects put in. A level line is bounded motion, such as vibration or a group's turning, and one that keeps rising is hopping, diffusion or the sliding of layers or chains.

### Radial distributions

g(r) is the density of one element's atoms at a distance r from another's, over their mean density. It was gathered in the mean cell in steps of 0.05 Å, and is printed in steps of 0.1 Å from the first that isn't empty.

At 300 K:

| r (Å) | Ti–Ti | Ti–Ge | Ti–Ba | Ge–Ge | Ge–Ba | Ba–Ba |
| --- | --- | --- | --- | --- | --- | --- |
| 2.35 | 0 | 0.01 | 0 | 0.36 | 0 | 0 |
| 2.45 | 0 | 0.39 | 0 | 2.06 | 0 | 0 |
| 2.55 | 0 | 2.94 | 0 | 3.65 | 0 | 0 |
| 2.65 | 0 | 8.26 | 0 | 2.68 | 0 | 0 |
| 2.75 | 0 | 8.07 | 0 | 0.68 | 0 | 0 |
| 2.85 | 0 | 4.17 | 0 | 0.11 | 0 | 0 |
| 2.95 | 0 | 1.75 | 0 | 0.06 | 0.05 | 0 |
| 3.05 | 0.17 | 0.82 | 0 | 0.21 | 0.63 | 0 |
| 3.15 | 1.00 | 0.34 | 0 | 0.83 | 2.04 | 0 |
| 3.25 | 2.84 | 0.18 | 0 | 1.50 | 2.99 | 0 |
| 3.35 | 3.91 | 0.15 | 0 | 1.38 | 3.45 | 0.03 |
| 3.45 | 3.37 | 0.09 | 0 | 0.79 | 3.68 | 0.71 |
| 3.55 | 3.32 | 0.02 | 0 | 0.94 | 3.36 | 4.34 |
| 3.65 | 5.14 | 0.01 | 0 | 2.08 | 2.21 | 11.61 |
| 3.75 | 4.88 | 0 | 0.03 | 2.25 | 1.18 | 17.47 |
| 3.85 | 1.89 | 0 | 0.09 | 1.27 | 0.57 | 13.01 |
| 3.95 | 0.37 | 0 | 0.44 | 0.73 | 0.20 | 5.57 |
| 4.05 | 0.02 | 0 | 0.73 | 0.67 | 0.06 | 1.43 |
| 4.15 | 0 | 0.02 | 1.07 | 0.61 | 0.03 | 0.36 |
| 4.25 | 0 | 0.13 | 0.95 | 0.46 | 0.04 | 0.06 |
| 4.35 | 0 | 0.49 | 0.91 | 0.65 | 0.14 | 0 |
| 4.45 | 0 | 1.38 | 0.61 | 1.01 | 0.26 | 0 |
| 4.55 | 0 | 2.87 | 0.35 | 0.98 | 0.43 | 0 |
| 4.65 | 0.11 | 3.67 | 0.18 | 0.61 | 0.49 | 0 |
| 4.75 | 0.92 | 2.60 | 0.15 | 0.57 | 0.41 | 0 |
| 4.85 | 2.13 | 1.20 | 0.25 | 1.24 | 0.28 | 0.01 |
| 4.95 | 2.47 | 0.49 | 0.42 | 1.98 | 0.15 | 0.28 |
| 5.05 | 2.16 | 0.22 | 0.53 | 1.93 | 0.20 | 1.10 |
| 5.15 | 2.88 | 0.07 | 0.50 | 1.80 | 0.48 | 3.53 |
| 5.25 | 3.58 | 0.03 | 0.60 | 1.69 | 0.89 | 6.83 |
| 5.35 | 1.96 | 0.11 | 0.86 | 0.96 | 1.09 | 7.90 |
| 5.45 | 0.45 | 0.28 | 1.15 | 0.50 | 0.88 | 4.91 |
| 5.55 | 0.05 | 0.43 | 1.33 | 0.44 | 0.70 | 2.11 |
| 5.65 | 0 | 0.68 | 1.34 | 0.61 | 0.91 | 0.59 |
| 5.75 | 0 | 1.74 | 1.12 | 1.18 | 1.24 | 0.03 |
| 5.85 | 0 | 3.42 | 0.98 | 1.43 | 1.46 | 0.01 |
| 5.95 | 0.11 | 3.68 | 0.80 | 1.07 | 1.24 | 0 |

At 600 K:

| r (Å) | Ti–Ti | Ti–Ge | Ti–Ba | Ge–Ge | Ge–Ba | Ba–Ba |
| --- | --- | --- | --- | --- | --- | --- |
| 2.25 | 0 | 0 | 0 | 0.04 | 0 | 0 |
| 2.35 | 0 | 0.07 | 0 | 0.55 | 0 | 0 |
| 2.45 | 0 | 0.84 | 0 | 2.07 | 0 | 0 |
| 2.55 | 0 | 3.54 | 0 | 2.89 | 0 | 0 |
| 2.65 | 0 | 6.80 | 0 | 2.37 | 0 | 0 |
| 2.75 | 0 | 6.85 | 0 | 1.17 | 0 | 0 |
| 2.85 | 0.01 | 4.55 | 0 | 0.40 | 0.02 | 0 |
| 2.95 | 0.10 | 2.35 | 0 | 0.22 | 0.20 | 0 |
| 3.05 | 0.50 | 1.14 | 0 | 0.37 | 0.84 | 0 |
| 3.15 | 1.26 | 0.56 | 0 | 0.82 | 1.97 | 0 |
| 3.25 | 2.34 | 0.27 | 0 | 1.14 | 2.98 | 0.12 |
| 3.35 | 3.26 | 0.14 | 0 | 1.21 | 3.48 | 0.62 |
| 3.45 | 3.35 | 0.08 | 0.01 | 1.05 | 3.39 | 2.17 |
| 3.55 | 3.80 | 0.05 | 0 | 1.22 | 2.79 | 5.44 |
| 3.65 | 4.37 | 0.02 | 0.03 | 1.66 | 2.11 | 9.55 |
| 3.75 | 3.93 | 0.01 | 0.06 | 1.83 | 1.33 | 12.78 |
| 3.85 | 2.54 | 0 | 0.21 | 1.46 | 0.72 | 11.21 |
| 3.95 | 1.13 | 0 | 0.56 | 1.02 | 0.40 | 7.04 |
| 4.05 | 0.34 | 0.02 | 0.68 | 0.71 | 0.21 | 3.67 |
| 4.15 | 0.06 | 0.06 | 0.85 | 0.65 | 0.14 | 1.61 |
| 4.25 | 0.01 | 0.24 | 0.83 | 0.60 | 0.13 | 0.48 |
| 4.35 | 0 | 0.63 | 0.78 | 0.67 | 0.19 | 0.07 |
| 4.45 | 0 | 1.38 | 0.60 | 0.82 | 0.29 | 0.03 |
| 4.55 | 0.02 | 2.33 | 0.42 | 0.83 | 0.37 | 0 |
| 4.65 | 0.27 | 2.91 | 0.34 | 0.76 | 0.36 | 0 |
| 4.75 | 0.87 | 2.57 | 0.33 | 0.83 | 0.37 | 0.06 |
| 4.85 | 1.77 | 1.63 | 0.34 | 1.19 | 0.29 | 0.20 |
| 4.95 | 2.27 | 0.83 | 0.35 | 1.60 | 0.24 | 0.65 |
| 5.05 | 2.36 | 0.36 | 0.41 | 1.77 | 0.34 | 1.99 |
| 5.15 | 2.67 | 0.16 | 0.50 | 1.78 | 0.45 | 3.56 |
| 5.25 | 2.86 | 0.10 | 0.71 | 1.60 | 0.75 | 4.83 |
| 5.35 | 2.15 | 0.14 | 0.83 | 1.18 | 0.90 | 5.65 |
| 5.45 | 1.06 | 0.26 | 1.08 | 0.75 | 0.91 | 4.67 |
| 5.55 | 0.37 | 0.47 | 1.19 | 0.59 | 0.90 | 3.30 |
| 5.65 | 0.10 | 0.89 | 1.22 | 0.69 | 0.97 | 1.73 |
| 5.75 | 0.03 | 1.68 | 1.12 | 0.97 | 1.11 | 0.58 |
| 5.85 | 0.07 | 2.58 | 1.00 | 1.20 | 1.26 | 0.18 |
| 5.95 | 0.28 | 2.99 | 0.97 | 1.16 | 1.27 | 0.03 |

At 900 K:

| r (Å) | Ti–Ti | Ti–Ge | Ti–Ba | Ge–Ge | Ge–Ba | Ba–Ba |
| --- | --- | --- | --- | --- | --- | --- |
| 2.25 | 0 | 0.01 | 0 | 0.11 | 0 | 0 |
| 2.35 | 0 | 0.19 | 0 | 0.67 | 0 | 0 |
| 2.45 | 0 | 1.20 | 0 | 1.86 | 0 | 0 |
| 2.55 | 0 | 3.64 | 0 | 2.62 | 0 | 0 |
| 2.65 | 0 | 6.01 | 0 | 2.18 | 0 | 0 |
| 2.75 | 0.01 | 6.09 | 0 | 1.33 | 0.01 | 0 |
| 2.85 | 0.07 | 4.53 | 0 | 0.62 | 0.05 | 0 |
| 2.95 | 0.27 | 2.70 | 0 | 0.42 | 0.32 | 0 |
| 3.05 | 0.68 | 1.50 | 0 | 0.49 | 0.97 | 0 |
| 3.15 | 1.29 | 0.78 | 0 | 0.75 | 1.88 | 0.10 |
| 3.25 | 2.15 | 0.38 | 0 | 1.00 | 2.76 | 0.29 |
| 3.35 | 2.92 | 0.20 | 0 | 1.14 | 3.08 | 1.23 |
| 3.45 | 3.36 | 0.11 | 0 | 1.12 | 3.02 | 2.96 |
| 3.55 | 3.79 | 0.07 | 0.02 | 1.30 | 2.58 | 5.26 |
| 3.65 | 3.84 | 0.04 | 0.05 | 1.55 | 2.02 | 8.51 |
| 3.75 | 3.73 | 0.02 | 0.11 | 1.61 | 1.48 | 11.15 |
| 3.85 | 2.63 | 0.01 | 0.25 | 1.43 | 1.02 | 9.41 |
| 3.95 | 1.52 | 0.01 | 0.45 | 1.12 | 0.65 | 7.21 |
| 4.05 | 0.63 | 0.05 | 0.59 | 0.83 | 0.40 | 4.69 |
| 4.15 | 0.26 | 0.12 | 0.73 | 0.72 | 0.26 | 2.64 |
| 4.25 | 0.08 | 0.31 | 0.69 | 0.69 | 0.21 | 0.90 |
| 4.35 | 0.02 | 0.68 | 0.78 | 0.69 | 0.22 | 0.61 |
| 4.45 | 0.01 | 1.31 | 0.59 | 0.77 | 0.24 | 0.15 |
| 4.55 | 0.08 | 2.03 | 0.51 | 0.80 | 0.27 | 0.10 |
| 4.65 | 0.30 | 2.46 | 0.44 | 0.79 | 0.32 | 0.03 |
| 4.75 | 0.80 | 2.33 | 0.37 | 0.90 | 0.33 | 0.21 |
| 4.85 | 1.60 | 1.80 | 0.30 | 1.11 | 0.32 | 0.59 |
| 4.95 | 2.09 | 1.11 | 0.38 | 1.46 | 0.33 | 1.05 |
| 5.05 | 2.41 | 0.58 | 0.47 | 1.66 | 0.39 | 1.99 |
| 5.15 | 2.57 | 0.30 | 0.50 | 1.72 | 0.51 | 2.97 |
| 5.25 | 2.58 | 0.18 | 0.59 | 1.56 | 0.65 | 4.14 |
| 5.35 | 2.09 | 0.19 | 0.80 | 1.25 | 0.83 | 4.59 |
| 5.45 | 1.26 | 0.30 | 0.98 | 0.92 | 0.90 | 4.31 |
| 5.55 | 0.70 | 0.54 | 1.07 | 0.75 | 0.89 | 3.26 |
| 5.65 | 0.29 | 0.94 | 1.18 | 0.76 | 0.96 | 2.32 |
| 5.75 | 0.14 | 1.58 | 1.17 | 0.90 | 1.08 | 1.25 |
| 5.85 | 0.16 | 2.20 | 1.05 | 1.04 | 1.17 | 0.52 |
| 5.95 | 0.36 | 2.49 | 1.01 | 1.08 | 1.16 | 0.27 |

At 1175 K:

| r (Å) | Ti–Ti | Ti–Ge | Ti–Ba | Ge–Ge | Ge–Ba | Ba–Ba |
| --- | --- | --- | --- | --- | --- | --- |
| 2.15 | 0 | 0 | 0 | 0.01 | 0 | 0 |
| 2.25 | 0 | 0.02 | 0 | 0.16 | 0 | 0 |
| 2.35 | 0 | 0.32 | 0 | 0.78 | 0 | 0 |
| 2.45 | 0 | 1.53 | 0 | 1.77 | 0 | 0 |
| 2.55 | 0 | 3.68 | 0 | 2.24 | 0 | 0 |
| 2.65 | 0.01 | 5.36 | 0 | 2.01 | 0 | 0 |
| 2.75 | 0.03 | 5.49 | 0 | 1.36 | 0.03 | 0 |
| 2.85 | 0.15 | 4.31 | 0 | 0.87 | 0.12 | 0 |
| 2.95 | 0.37 | 2.92 | 0 | 0.61 | 0.55 | 0 |
| 3.05 | 0.82 | 1.75 | 0 | 0.64 | 1.16 | 0 |
| 3.15 | 1.43 | 0.98 | 0 | 0.78 | 1.93 | 0.17 |
| 3.25 | 2.04 | 0.55 | 0 | 0.91 | 2.51 | 0.64 |
| 3.35 | 2.76 | 0.28 | 0 | 1.08 | 2.76 | 1.15 |
| 3.45 | 3.19 | 0.16 | 0.02 | 1.12 | 2.74 | 3.42 |
| 3.55 | 3.54 | 0.09 | 0.05 | 1.26 | 2.48 | 5.86 |
| 3.65 | 3.57 | 0.05 | 0.10 | 1.40 | 1.89 | 7.36 |
| 3.75 | 3.16 | 0.04 | 0.19 | 1.48 | 1.54 | 8.04 |
| 3.85 | 2.55 | 0.03 | 0.31 | 1.37 | 1.10 | 9.12 |
| 3.95 | 1.78 | 0.03 | 0.40 | 1.18 | 0.80 | 7.73 |
| 4.05 | 1.04 | 0.08 | 0.53 | 0.96 | 0.52 | 5.19 |
| 4.15 | 0.56 | 0.18 | 0.61 | 0.84 | 0.39 | 3.29 |
| 4.25 | 0.23 | 0.38 | 0.66 | 0.72 | 0.35 | 1.69 |
| 4.35 | 0.11 | 0.73 | 0.66 | 0.73 | 0.28 | 0.93 |
| 4.45 | 0.06 | 1.19 | 0.52 | 0.70 | 0.27 | 0.44 |
| 4.55 | 0.12 | 1.80 | 0.63 | 0.78 | 0.33 | 0.17 |
| 4.65 | 0.37 | 2.13 | 0.50 | 0.82 | 0.30 | 0.17 |
| 4.75 | 0.80 | 2.10 | 0.47 | 0.95 | 0.31 | 0.44 |
| 4.85 | 1.44 | 1.77 | 0.41 | 1.14 | 0.30 | 0.51 |
| 4.95 | 1.89 | 1.27 | 0.44 | 1.34 | 0.33 | 1.26 |
| 5.05 | 2.33 | 0.80 | 0.50 | 1.51 | 0.37 | 1.95 |
| 5.15 | 2.44 | 0.48 | 0.49 | 1.58 | 0.48 | 2.85 |
| 5.25 | 2.37 | 0.31 | 0.61 | 1.50 | 0.61 | 3.63 |
| 5.35 | 1.93 | 0.29 | 0.79 | 1.32 | 0.73 | 3.62 |
| 5.45 | 1.43 | 0.38 | 0.82 | 1.06 | 0.82 | 4.14 |
| 5.55 | 0.95 | 0.57 | 0.95 | 0.88 | 0.92 | 3.20 |
| 5.65 | 0.51 | 0.95 | 1.10 | 0.85 | 1.06 | 2.45 |
| 5.75 | 0.30 | 1.41 | 1.13 | 0.90 | 1.08 | 1.74 |
| 5.85 | 0.26 | 1.88 | 1.12 | 0.97 | 1.09 | 0.85 |
| 5.95 | 0.39 | 2.13 | 1.04 | 1.02 | 1.12 | 0.55 |

At 1475 K:

| r (Å) | Ti–Ti | Ti–Ge | Ti–Ba | Ge–Ge | Ge–Ba | Ba–Ba |
| --- | --- | --- | --- | --- | --- | --- |
| 2.15 | 0 | 0 | 0 | 0.02 | 0 | 0 |
| 2.25 | 0 | 0.07 | 0 | 0.22 | 0 | 0 |
| 2.35 | 0 | 0.53 | 0 | 0.75 | 0 | 0 |
| 2.45 | 0 | 1.81 | 0 | 1.54 | 0 | 0 |
| 2.55 | 0.01 | 3.64 | 0 | 1.92 | 0 | 0 |
| 2.65 | 0.03 | 4.95 | 0 | 1.86 | 0.02 | 0 |
| 2.75 | 0.09 | 4.86 | 0 | 1.58 | 0.04 | 0 |
| 2.85 | 0.23 | 4.05 | 0 | 1.19 | 0.27 | 0 |
| 2.95 | 0.60 | 2.89 | 0 | 0.86 | 0.69 | 0 |
| 3.05 | 1.01 | 2.01 | 0 | 0.83 | 1.30 | 0.22 |
| 3.15 | 1.65 | 1.20 | 0 | 0.85 | 1.89 | 0.39 |
| 3.25 | 2.04 | 0.75 | 0.01 | 0.95 | 2.37 | 0.90 |
| 3.35 | 2.56 | 0.45 | 0.03 | 1.04 | 2.36 | 1.87 |
| 3.45 | 2.93 | 0.26 | 0.04 | 1.08 | 2.27 | 3.27 |
| 3.55 | 3.19 | 0.16 | 0.13 | 1.17 | 2.06 | 4.23 |
| 3.65 | 3.06 | 0.09 | 0.12 | 1.25 | 1.68 | 5.45 |
| 3.75 | 2.89 | 0.06 | 0.32 | 1.31 | 1.34 | 6.69 |
| 3.85 | 2.41 | 0.06 | 0.29 | 1.29 | 1.09 | 6.15 |
| 3.95 | 1.86 | 0.09 | 0.44 | 1.17 | 0.98 | 6.61 |
| 4.05 | 1.31 | 0.13 | 0.50 | 1.05 | 0.73 | 5.59 |
| 4.15 | 0.84 | 0.25 | 0.51 | 0.90 | 0.58 | 4.14 |
| 4.25 | 0.50 | 0.47 | 0.59 | 0.80 | 0.53 | 3.27 |
| 4.35 | 0.30 | 0.77 | 0.53 | 0.76 | 0.45 | 2.41 |
| 4.45 | 0.22 | 1.12 | 0.49 | 0.76 | 0.39 | 2.00 |
| 4.55 | 0.25 | 1.50 | 0.58 | 0.79 | 0.40 | 1.17 |
| 4.65 | 0.47 | 1.77 | 0.45 | 0.85 | 0.39 | 1.03 |
| 4.75 | 0.85 | 1.87 | 0.42 | 0.99 | 0.32 | 0.95 |
| 4.85 | 1.34 | 1.66 | 0.45 | 1.11 | 0.38 | 1.32 |
| 4.95 | 1.81 | 1.38 | 0.45 | 1.30 | 0.42 | 1.39 |
| 5.05 | 2.14 | 1.02 | 0.48 | 1.37 | 0.44 | 1.98 |
| 5.15 | 2.28 | 0.72 | 0.53 | 1.43 | 0.49 | 2.40 |
| 5.25 | 2.08 | 0.52 | 0.59 | 1.40 | 0.62 | 2.46 |
| 5.35 | 1.88 | 0.47 | 0.73 | 1.31 | 0.68 | 2.49 |
| 5.45 | 1.50 | 0.53 | 0.78 | 1.16 | 0.77 | 2.95 |
| 5.55 | 1.08 | 0.70 | 0.96 | 1.01 | 0.89 | 2.26 |
| 5.65 | 0.75 | 0.96 | 1.04 | 0.94 | 0.94 | 2.10 |
| 5.75 | 0.54 | 1.28 | 1.04 | 0.96 | 1.01 | 1.92 |
| 5.85 | 0.50 | 1.56 | 1.10 | 0.92 | 1.01 | 1.63 |
| 5.95 | 0.49 | 1.77 | 1.11 | 0.99 | 1.10 | 1.07 |

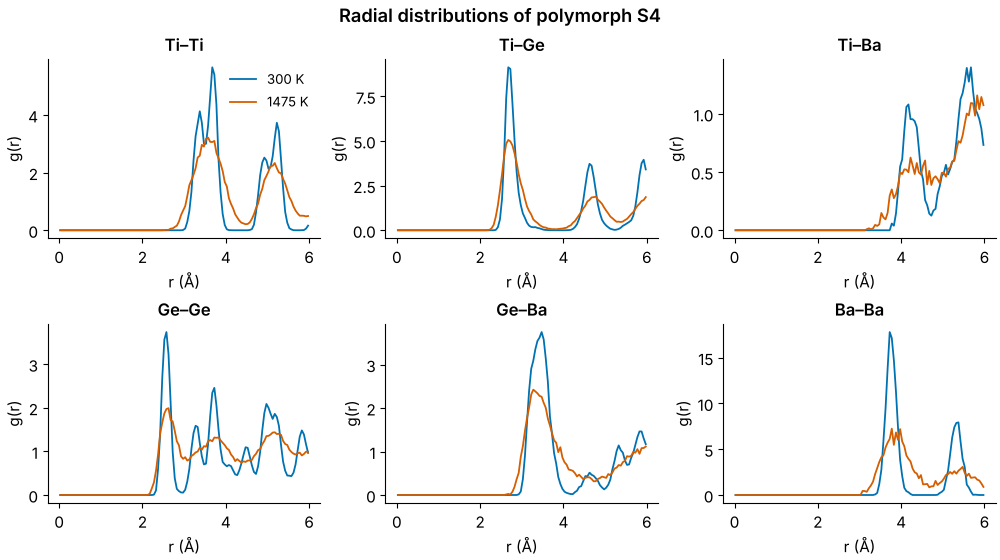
The radial distribution of each pair of elements in polymorph S4, at 300 and 1475 K.

The number of neighbours is the integral of 4πr²ρ g(r) out to the minimum after the first peak, on the finer steps. A peak under 0.8 doesn't count, and a pair is left out unless g(r), smoothed, then falls to under 1 and under 0.6 of the peak within the range gathered.

| T (K) | Pair | Peak (Å) | Height | Minimum (Å) | Of the second round the first | Of the first round the second |
| --- | --- | --- | --- | --- | --- | --- |
| 300 | Ti–Ti | 3.68 | 5.7 | 4.30 | 7.00 | 7.00 |
| 600 | Ti–Ti | 3.68 | 4.4 | 4.40 | 7.00 | 7.00 |
| 900 | Ti–Ti | 3.68 | 4.0 | 4.45 | 7.00 | 7.00 |
| 1175 | Ti–Ti | 3.62 | 3.7 | 4.45 | 7.00 | 7.00 |
| 1475 | Ti–Ti | 3.58 | 3.2 | 4.50 | 6.98 | 6.98 |
| 300 | Ti–Ge | 2.68 | 9.1 | 3.95 | 8.50 | 4.25 |
| 600 | Ti–Ge | 2.68 | 7.4 | 3.90 | 8.50 | 4.25 |
| 900 | Ti–Ge | 2.68 | 6.4 | 3.90 | 8.50 | 4.25 |
| 1175 | Ti–Ge | 2.73 | 5.7 | 3.90 | 8.50 | 4.25 |
| 1475 | Ti–Ge | 2.68 | 5.1 | 3.80 | 8.45 | 4.23 |
| 300 | Ti–Ba | 4.17 | 1.1 | 4.75 | 0.51 | 2.03 |
| 600 | Ti–Ba | 4.12 | 0.9 | 4.85 | 0.55 | 2.20 |
| 300 | Ge–Ge | 2.58 | 3.7 | 2.95 | 2.61 | 2.61 |
| 600 | Ge–Ge | 2.58 | 2.9 | 3.00 | 2.66 | 2.66 |
| 900 | Ge–Ge | 2.53 | 2.7 | 3.00 | 2.67 | 2.67 |
| 1175 | Ge–Ge | 2.58 | 2.3 | 3.00 | 2.66 | 2.66 |
| 1475 | Ge–Ge | 2.62 | 2.0 | 3.10 | 2.98 | 2.98 |
| 300 | Ge–Ba | 3.48 | 3.7 | 4.20 | 1.25 | 10.00 |
| 600 | Ge–Ba | 3.38 | 3.5 | 4.25 | 1.26 | 10.05 |
| 900 | Ge–Ba | 3.38 | 3.2 | 4.30 | 1.26 | 10.09 |
| 1175 | Ge–Ba | 3.38 | 2.8 | 4.45 | 1.30 | 10.42 |
| 1475 | Ge–Ba | 3.28 | 2.4 | 4.80 | 1.40 | 11.17 |
| 300 | Ba–Ba | 3.73 | 17.8 | 4.40 | 4.00 | 4.00 |
| 600 | Ba–Ba | 3.73 | 13.3 | 4.60 | 4.00 | 4.00 |
| 900 | Ba–Ba | 3.73 | 11.5 | 4.65 | 4.00 | 4.00 |
| 1175 | Ba–Ba | 3.83 | 9.5 | 4.60 | 3.99 | 3.99 |
| 1475 | Ba–Ba | 3.78 | 7.2 | 4.70 | 4.09 | 4.09 |

### Vibrational spectra

Each element's spectrum is the power of the Fourier transform of its velocities, in overlapping windows of 4 ps, with the frequencies corrected for the time step. For comparison the 936 harmonic modes of the same box were found at 0 K by finite displacements, up to 9.4 THz, and none is imaginary beyond 0.3i THz. The difference between the two is from expansion and anharmonic motion.

The spectrum of Ti in 1/THz, smoothed by a Gaussian of σ = 0.15 THz, up to 10.6 THz and without the empty rows:

| THz | Harmonic | 300 K | 600 K | 900 K | 1175 K | 1475 K |
| --- | --- | --- | --- | --- | --- | --- |
| 0.12 | 0.004 | 0.000 | 0.000 | 0.000 | 0.000 | 0.000 |
| 0.38 | 0.000 | 0.000 | 0.000 | 0.000 | 0.000 | 0.001 |
| 0.62 | 0.001 | 0.000 | 0.001 | 0.001 | 0.002 | 0.004 |
| 0.88 | 0.001 | 0.002 | 0.003 | 0.003 | 0.005 | 0.009 |
| 1.12 | 0.005 | 0.007 | 0.008 | 0.006 | 0.010 | 0.016 |
| 1.38 | 0.009 | 0.009 | 0.010 | 0.012 | 0.015 | 0.025 |
| 1.62 | 0.009 | 0.011 | 0.014 | 0.021 | 0.024 | 0.038 |
| 1.88 | 0.017 | 0.019 | 0.024 | 0.031 | 0.038 | 0.054 |
| 2.12 | 0.030 | 0.029 | 0.036 | 0.041 | 0.052 | 0.069 |
| 2.38 | 0.038 | 0.038 | 0.044 | 0.055 | 0.067 | 0.083 |
| 2.62 | 0.042 | 0.047 | 0.059 | 0.072 | 0.083 | 0.091 |
| 2.88 | 0.064 | 0.061 | 0.075 | 0.081 | 0.093 | 0.097 |
| 3.12 | 0.074 | 0.070 | 0.076 | 0.081 | 0.098 | 0.103 |
| 3.38 | 0.066 | 0.072 | 0.075 | 0.086 | 0.103 | 0.104 |
| 3.62 | 0.066 | 0.083 | 0.084 | 0.093 | 0.099 | 0.100 |
| 3.88 | 0.083 | 0.090 | 0.085 | 0.094 | 0.091 | 0.099 |
| 4.12 | 0.078 | 0.080 | 0.078 | 0.090 | 0.089 | 0.104 |
| 4.38 | 0.070 | 0.066 | 0.075 | 0.087 | 0.095 | 0.111 |
| 4.62 | 0.054 | 0.062 | 0.081 | 0.090 | 0.106 | 0.122 |
| 4.88 | 0.048 | 0.079 | 0.093 | 0.100 | 0.120 | 0.134 |
| 5.12 | 0.073 | 0.095 | 0.105 | 0.116 | 0.133 | 0.148 |
| 5.38 | 0.096 | 0.105 | 0.117 | 0.138 | 0.150 | 0.164 |
| 5.62 | 0.139 | 0.123 | 0.143 | 0.159 | 0.176 | 0.182 |
| 5.88 | 0.173 | 0.142 | 0.171 | 0.178 | 0.205 | 0.204 |
| 6.12 | 0.168 | 0.164 | 0.201 | 0.218 | 0.237 | 0.228 |
| 6.38 | 0.174 | 0.205 | 0.255 | 0.266 | 0.259 | 0.241 |
| 6.62 | 0.232 | 0.271 | 0.304 | 0.288 | 0.259 | 0.233 |
| 6.88 | 0.315 | 0.315 | 0.308 | 0.271 | 0.241 | 0.214 |
| 7.12 | 0.360 | 0.308 | 0.271 | 0.249 | 0.220 | 0.190 |
| 7.38 | 0.307 | 0.285 | 0.240 | 0.234 | 0.198 | 0.162 |
| 7.62 | 0.294 | 0.261 | 0.222 | 0.211 | 0.166 | 0.130 |
| 7.88 | 0.228 | 0.239 | 0.199 | 0.168 | 0.127 | 0.099 |
| 8.12 | 0.242 | 0.210 | 0.160 | 0.116 | 0.094 | 0.074 |
| 8.38 | 0.210 | 0.164 | 0.114 | 0.080 | 0.067 | 0.056 |
| 8.62 | 0.101 | 0.107 | 0.081 | 0.053 | 0.047 | 0.045 |
| 8.88 | 0.081 | 0.068 | 0.050 | 0.035 | 0.034 | 0.037 |
| 9.12 | 0.033 | 0.039 | 0.026 | 0.026 | 0.028 | 0.031 |
| 9.38 | 0.009 | 0.015 | 0.016 | 0.020 | 0.023 | 0.025 |
| 9.62 | 0.002 | 0.007 | 0.012 | 0.017 | 0.019 | 0.022 |
| 9.88 | 0.000 | 0.006 | 0.010 | 0.014 | 0.016 | 0.019 |
| 10.12 | 0.000 | 0.005 | 0.009 | 0.012 | 0.014 | 0.016 |
| 10.38 | 0.000 | 0.004 | 0.008 | 0.011 | 0.012 | 0.014 |
| 10.62 | 0.000 | 0.004 | 0.007 | 0.009 | 0.011 | 0.012 |

The spectrum of Ge in 1/THz, smoothed by a Gaussian of σ = 0.15 THz, up to 10.6 THz and without the empty rows:

| THz | Harmonic | 300 K | 600 K | 900 K | 1175 K | 1475 K |
| --- | --- | --- | --- | --- | --- | --- |
| 0.12 | 0.007 | 0.000 | 0.000 | 0.000 | 0.001 | 0.005 |
| 0.38 | 0.001 | 0.000 | 0.001 | 0.002 | 0.003 | 0.010 |
| 0.62 | 0.007 | 0.001 | 0.003 | 0.005 | 0.007 | 0.020 |
| 0.88 | 0.011 | 0.006 | 0.010 | 0.012 | 0.019 | 0.035 |
| 1.12 | 0.014 | 0.020 | 0.025 | 0.024 | 0.034 | 0.052 |
| 1.38 | 0.020 | 0.033 | 0.037 | 0.041 | 0.048 | 0.074 |
| 1.62 | 0.030 | 0.044 | 0.048 | 0.066 | 0.073 | 0.103 |
| 1.88 | 0.055 | 0.069 | 0.078 | 0.096 | 0.108 | 0.133 |
| 2.12 | 0.098 | 0.096 | 0.113 | 0.124 | 0.140 | 0.161 |
| 2.38 | 0.119 | 0.122 | 0.139 | 0.154 | 0.168 | 0.183 |
| 2.62 | 0.127 | 0.149 | 0.166 | 0.181 | 0.192 | 0.193 |
| 2.88 | 0.168 | 0.177 | 0.187 | 0.191 | 0.198 | 0.200 |
| 3.12 | 0.185 | 0.182 | 0.182 | 0.187 | 0.203 | 0.207 |
| 3.38 | 0.167 | 0.176 | 0.183 | 0.195 | 0.215 | 0.208 |
| 3.62 | 0.187 | 0.204 | 0.206 | 0.213 | 0.222 | 0.199 |
| 3.88 | 0.210 | 0.228 | 0.217 | 0.224 | 0.216 | 0.188 |
| 4.12 | 0.229 | 0.218 | 0.217 | 0.214 | 0.198 | 0.180 |
| 4.38 | 0.247 | 0.199 | 0.203 | 0.186 | 0.176 | 0.166 |
| 4.62 | 0.203 | 0.175 | 0.180 | 0.159 | 0.155 | 0.158 |
| 4.88 | 0.139 | 0.155 | 0.154 | 0.137 | 0.144 | 0.154 |
| 5.12 | 0.106 | 0.126 | 0.127 | 0.135 | 0.148 | 0.149 |
| 5.38 | 0.091 | 0.115 | 0.129 | 0.155 | 0.151 | 0.140 |
| 5.62 | 0.132 | 0.148 | 0.153 | 0.168 | 0.143 | 0.126 |
| 5.88 | 0.163 | 0.172 | 0.161 | 0.149 | 0.127 | 0.114 |
| 6.12 | 0.176 | 0.160 | 0.142 | 0.124 | 0.114 | 0.106 |
| 6.38 | 0.147 | 0.127 | 0.121 | 0.113 | 0.108 | 0.101 |
| 6.62 | 0.110 | 0.112 | 0.115 | 0.107 | 0.100 | 0.094 |
| 6.88 | 0.113 | 0.111 | 0.109 | 0.096 | 0.092 | 0.085 |
| 7.12 | 0.119 | 0.105 | 0.097 | 0.089 | 0.085 | 0.077 |
| 7.38 | 0.101 | 0.102 | 0.089 | 0.088 | 0.079 | 0.067 |
| 7.62 | 0.103 | 0.096 | 0.085 | 0.082 | 0.067 | 0.055 |
| 7.88 | 0.086 | 0.091 | 0.079 | 0.067 | 0.053 | 0.043 |
| 8.12 | 0.110 | 0.082 | 0.063 | 0.049 | 0.041 | 0.033 |
| 8.38 | 0.097 | 0.062 | 0.046 | 0.036 | 0.031 | 0.026 |
| 8.62 | 0.040 | 0.042 | 0.036 | 0.025 | 0.022 | 0.021 |
| 8.88 | 0.040 | 0.033 | 0.025 | 0.016 | 0.017 | 0.017 |
| 9.12 | 0.028 | 0.022 | 0.013 | 0.012 | 0.013 | 0.015 |
| 9.38 | 0.007 | 0.008 | 0.008 | 0.010 | 0.011 | 0.012 |
| 9.62 | 0.001 | 0.004 | 0.006 | 0.008 | 0.009 | 0.010 |
| 9.88 | 0.000 | 0.003 | 0.005 | 0.007 | 0.008 | 0.009 |
| 10.12 | 0.000 | 0.002 | 0.004 | 0.006 | 0.007 | 0.008 |
| 10.38 | 0.000 | 0.002 | 0.004 | 0.005 | 0.006 | 0.006 |
| 10.62 | 0.000 | 0.002 | 0.003 | 0.005 | 0.005 | 0.006 |

The spectrum of Ba in 1/THz, smoothed by a Gaussian of σ = 0.15 THz, up to 10.6 THz and without the empty rows:

| THz | Harmonic | 300 K | 600 K | 900 K | 1175 K | 1475 K |
| --- | --- | --- | --- | --- | --- | --- |
| 0.12 | 0.013 | 0.001 | 0.001 | 0.004 | 0.006 | 0.023 |
| 0.38 | 0.011 | 0.002 | 0.005 | 0.014 | 0.022 | 0.058 |
| 0.62 | 0.107 | 0.008 | 0.021 | 0.043 | 0.062 | 0.120 |
| 0.88 | 0.225 | 0.048 | 0.076 | 0.109 | 0.143 | 0.199 |
| 1.12 | 0.243 | 0.168 | 0.192 | 0.198 | 0.230 | 0.274 |
| 1.38 | 0.144 | 0.305 | 0.306 | 0.284 | 0.292 | 0.308 |
| 1.62 | 0.261 | 0.394 | 0.366 | 0.361 | 0.350 | 0.318 |
| 1.88 | 0.360 | 0.428 | 0.387 | 0.383 | 0.370 | 0.328 |
| 2.12 | 0.384 | 0.398 | 0.392 | 0.367 | 0.345 | 0.325 |
| 2.38 | 0.360 | 0.364 | 0.366 | 0.356 | 0.335 | 0.328 |
| 2.62 | 0.280 | 0.335 | 0.335 | 0.359 | 0.353 | 0.335 |
| 2.88 | 0.326 | 0.320 | 0.322 | 0.354 | 0.343 | 0.302 |
| 3.12 | 0.267 | 0.287 | 0.282 | 0.292 | 0.281 | 0.240 |
| 3.38 | 0.211 | 0.227 | 0.246 | 0.226 | 0.222 | 0.185 |
| 3.62 | 0.212 | 0.215 | 0.213 | 0.182 | 0.172 | 0.143 |
| 3.88 | 0.151 | 0.174 | 0.155 | 0.134 | 0.122 | 0.114 |
| 4.12 | 0.141 | 0.108 | 0.101 | 0.094 | 0.090 | 0.088 |
| 4.38 | 0.109 | 0.073 | 0.067 | 0.062 | 0.063 | 0.065 |
| 4.62 | 0.082 | 0.043 | 0.040 | 0.038 | 0.041 | 0.050 |
| 4.88 | 0.036 | 0.021 | 0.023 | 0.024 | 0.029 | 0.040 |
| 5.12 | 0.009 | 0.011 | 0.015 | 0.018 | 0.023 | 0.031 |
| 5.38 | 0.006 | 0.008 | 0.013 | 0.017 | 0.020 | 0.024 |
| 5.62 | 0.006 | 0.009 | 0.013 | 0.016 | 0.016 | 0.018 |
| 5.88 | 0.008 | 0.009 | 0.013 | 0.013 | 0.012 | 0.014 |
| 6.12 | 0.007 | 0.009 | 0.011 | 0.010 | 0.010 | 0.011 |
| 6.38 | 0.006 | 0.007 | 0.008 | 0.008 | 0.008 | 0.008 |
| 6.62 | 0.007 | 0.005 | 0.006 | 0.006 | 0.006 | 0.007 |
| 6.88 | 0.005 | 0.004 | 0.004 | 0.005 | 0.005 | 0.006 |
| 7.12 | 0.004 | 0.003 | 0.003 | 0.003 | 0.004 | 0.005 |
| 7.38 | 0.002 | 0.002 | 0.002 | 0.003 | 0.003 | 0.004 |
| 7.62 | 0.001 | 0.001 | 0.002 | 0.002 | 0.003 | 0.003 |
| 7.88 | 0.001 | 0.001 | 0.001 | 0.002 | 0.002 | 0.002 |
| 8.12 | 0.001 | 0.001 | 0.001 | 0.001 | 0.002 | 0.002 |
| 8.38 | 0.001 | 0.001 | 0.001 | 0.001 | 0.001 | 0.002 |
| 8.62 | 0.001 | 0.001 | 0.001 | 0.001 | 0.001 | 0.001 |
| 8.88 | 0.001 | 0.001 | 0.001 | 0.001 | 0.001 | 0.001 |
| 9.12 | 0.001 | 0.000 | 0.000 | 0.001 | 0.001 | 0.001 |
| 9.38 | 0.000 | 0.000 | 0.000 | 0.000 | 0.001 | 0.001 |
| 9.62 | 0.000 | 0.000 | 0.000 | 0.000 | 0.000 | 0.001 |
| 9.88 | 0.000 | 0.000 | 0.000 | 0.000 | 0.000 | 0.001 |

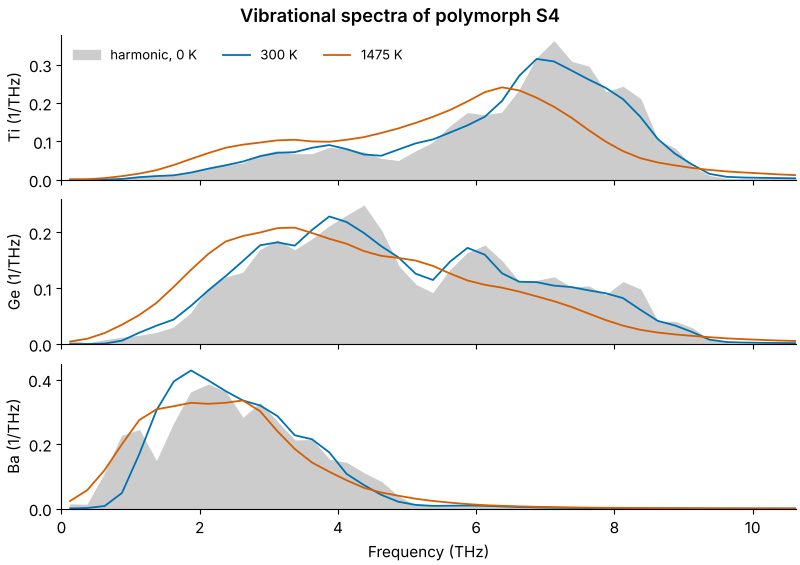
Each element's vibrational spectrum in polymorph S4, from its velocities at 300 and 1475 K, over the harmonic spectrum of the same box at 0 K (grey). Each curve has an area of 1.

Each element's mean frequency is the first moment of its spectrum before smoothing, from 0.2 THz to a quarter above the highest harmonic mode. Broad tails count in it, so it can rise while the peaks fall. The table has it in THz, with the error from the scatter between parts of the run, and its change from the harmonic one.

| Element | Harmonic | 300 K | 600 K | 900 K | 1175 K | 1475 K |
| --- | --- | --- | --- | --- | --- | --- |
| Ti | 6.44 | 6.39 ± 0.02 (−0.7%) | 6.21 ± 0.03 (−3.5%) | 6.04 ± 0.02 (−6.2%) | 5.85 ± 0.02 (−9.1%) | 5.65 ± 0.02 (−12.2%) |
| Ge | 4.96 | 4.88 ± 0.03 (−1.7%) | 4.75 ± 0.03 (−4.3%) | 4.62 ± 0.01 (−6.8%) | 4.49 ± 0.03 (−9.5%) | 4.31 ± 0.02 (−13.1%) |
| Ba | 2.53 | 2.57 ± 0.02 (+1.6%) | 2.56 ± 0.03 (+1.4%) | 2.53 ± 0.01 (+0.2%) | 2.50 ± 0.01 (−1.0%) | 2.42 ± 0.05 (−4.2%) |
